# Simulated properties of SrLi2ThO4, polymorph S15

The nominal charges in SrLi2ThO4 are Sr +2, Li +1, Th +4 and O -2. A structure search gave the polymorphs and their orderings their names. PET-MAD and PET-OMat are open learned potentials, and are named wherever they're used. Our DFT code, like VASP, is a plane-wave DFT code. These logs supplement a report on the compound, whose other calculations supply the inputs that aren't derived here.

S15, an ordered state, as relaxed in r²SCAN+rVV10 with no U, in fractional coordinates:
P-1; a 5.727, b 5.777, c 12.749, α 80.8, β 88.6, γ 78.8
Sr 2i 0.169 0.293 0.226
Sr 2i 0.207 0.122 0.712
Li 2i 0.575 0.456 0.314
Li 2i 0.710 0.220 0.841
Li 2i 0.189 0.355 0.427
Li 2i 0.698 0.286 0.094
Th 2i 0.297 0.807 0.469
Th 2i 0.205 0.220 0.969
O 2i 0.304 0.413 0.558
O 2i 0.488 0.043 0.112
O 2i 0.796 0.438 0.949
O 2i 0.991 0.122 0.396
O 2i 0.232 0.643 0.317
O 2i 0.261 0.474 0.816
O 2i 0.993 0.029 0.116
O 2i 0.481 0.133 0.385
Sr has 7 O at 2.50–2.80 Å; Li has 4 O at 1.91–2.13 Å; Th has 7 O at 2.31–2.44 Å.
By those neighbours, the Sr polyhedra share edges with one another and form sheets; the Li polyhedra share corners and edges with one another and form a three-dimensional network; the Th polyhedra share edges with one another and form sheets. All the bonds between cations and anions together form a three-dimensional network.

A calculation below may use another cell or other axes, or relax the structure again.

## Charges and bonding of SrLi2ThO4 in polymorph S15

It is one ordered structure, in space group P-1.

Bader's analysis divides space at the surfaces across which the electron density has no gradient, so that each nucleus has a basin. The basins were found in the density of all electrons, rebuilt from the projector-augmented waves, with the weights of Yu and Trinkle in critic2. The smooth valence density was then added up in them, since a grid can't resolve the cusps at the nuclei.

The cell has 32 atoms, and these vectors in Å, which fix the axes x, y and z and all fractional coordinates: a₁ = (5.7270, -0.0243, -0.0126); a₂ = (1.1439, 5.6623, 0.0128); a₃ = (0.3547, 1.9712, 12.5904). The density is that of r²SCAN+rVV10 in VASP at 600 eV, on a 3×3×2 mesh of k-points, and is tabulated on a grid of 96×100×216 points.

```
       N       E                     dE             d eps       ncg     rms          rms(c)
DAV:   1    -0.594308087290E+03   -0.59431E+03   -0.93674E+00  4048   0.137E+01    0.244E+01
DAV:   2    -0.594057417108E+03    0.25067E+00   -0.14956E+00  4448   0.671E+00    0.128E+01
DAV:   3    -0.594055157686E+03    0.22594E-02   -0.28220E-01  4384   0.193E+00    0.281E+00
DAV:   4    -0.594050520251E+03    0.46374E-02   -0.58312E-02  4552   0.115E+00    0.205E+00
DAV:   5    -0.594051660156E+03   -0.11399E-02   -0.85895E-03  4752   0.420E-01    0.494E-01
DAV:   6    -0.594050802752E+03    0.85740E-03   -0.73776E-03  4432   0.391E-01    0.194E-01
DAV:   7    -0.594050791411E+03    0.11341E-04   -0.98200E-04  4328   0.127E-01    0.820E-02
DAV:   8    -0.594050778271E+03    0.13140E-04   -0.60086E-05  3440   0.490E-02    0.495E-02
DAV:   9    -0.594050773060E+03    0.52111E-05   -0.26728E-05  2624   0.286E-02
   1 F= -.59405077E+03 E0= -.59405077E+03  d E =-.231230E-25
```

This is critic2's table, with the atoms in order of atomic number. Volumes are in bohr³, each of 0.14818 Å³. The last column has the valence electrons in each basin, and the columns cp, ncp and mult, which label the sites, aren't used. Nor are Pop and Lap, the sums of the whole density and its Laplacian, which the cusps spoil.

```
* Integrated atomic properties
# Integrable properties 1 to 4
# Id   cp   ncp   Name  Z   mult     Volume            Pop             Lap          electrons
  1    1    1      Li   3   --   2.09849292E+01  2.11969638E+00  1.48643460E-02  2.11979766E+00
  2    2    2      Li   3   --   2.20031335E+01  2.11183222E+00  2.60146353E-02  2.11146423E+00
  3    3    2      Li   3   --   2.20031335E+01  2.11183222E+00  2.60146353E-02  2.11146423E+00
  4    4    1      Li   3   --   2.09849292E+01  2.11969638E+00  1.48643460E-02  2.11979766E+00
  5    5    3      Li   3   --   2.01929583E+01  2.12617569E+00  1.88783750E-02  2.12619447E+00
  6    6    4      Li   3   --   2.09689260E+01  2.12061292E+00 -3.60337437E-03  2.12053995E+00
  7    7    3      Li   3   --   2.01929583E+01  2.12617569E+00  1.88783751E-02  2.12619447E+00
  8    8    4      Li   3   --   2.09689260E+01  2.12061292E+00 -3.60337438E-03  2.12053995E+00
  9    9    5      O    8   --   1.04121900E+02  9.46571233E+00  7.09145443E-02  7.48175374E+00
  10   10   6      O    8   --   1.05129804E+02  9.48901902E+00  7.61353479E-01  7.49268185E+00
  11   11   7      O    8   --   1.07539786E+02  9.47630249E+00  9.78400174E-03  7.47695863E+00
  12   12   8      O    8   --   9.66662589E+01  9.44632418E+00 -1.52374993E-01  7.45208357E+00
  13   13   6      O    8   --   1.05129804E+02  9.48901902E+00  7.61353479E-01  7.49268185E+00
  14   14   5      O    8   --   1.04121900E+02  9.46571233E+00  7.09145442E-02  7.48175374E+00
  15   15   8      O    8   --   9.66662589E+01  9.44632418E+00 -1.52374993E-01  7.45208357E+00
  16   16   7      O    8   --   1.07539786E+02  9.47630249E+00  9.78400164E-03  7.47695863E+00
  17   17   9      O    8   --   1.14795411E+02  9.51076734E+00 -7.04821933E-02  7.53574678E+00
  18   18   10     O    8   --   1.18406279E+02  9.52450124E+00 -1.96889217E-01  7.52243916E+00
  19   19   10     O    8   --   1.18406279E+02  9.52450124E+00 -1.96889217E-01  7.52243916E+00
  20   20   9      O    8   --   1.14795411E+02  9.51076734E+00 -7.04821932E-02  7.53574678E+00
  21   21   11     O    8   --   9.32740234E+01  9.50145000E+00  1.88251879E-02  7.48213265E+00
  22   22   11     O    8   --   9.32740234E+01  9.50145000E+00  1.88251880E-02  7.48213265E+00
  23   23   12     O    8   --   9.66366115E+01  9.50526033E+00  2.09458160E-01  7.47651164E+00
  24   24   12     O    8   --   9.66366115E+01  9.50526033E+00  2.09458160E-01  7.47651164E+00
  25   25   13     Sr   38  --   1.10276689E+02  3.59250201E+01 -1.07490517E+00  8.45345638E+00
  26   26   14     Sr   38  --   1.11013165E+02  3.82947966E+01 -2.59431232E-01  8.44371141E+00
  27   27   14     Sr   38  --   1.11013165E+02  3.82947966E+01 -2.59431232E-01  8.44371141E+00
  28   28   13     Sr   38  --   1.10276689E+02  3.59250201E+01 -1.07490517E+00  8.45345638E+00
  29   29   15     Th   90  --   1.18117612E+02  8.13133451E+01  9.70000643E-02  9.35333209E+00
  30   30   16     Th   90  --   1.18157712E+02  8.38285483E+01  5.30593388E-01  9.35119639E+00
  31   31   16     Th   90  --   1.18157712E+02  8.38285483E+01  5.30593388E-01  9.35119639E+00
  32   32   15     Th   90  --   1.18117612E+02  8.13133451E+01  9.70000646E-02  9.35333209E+00
------------------------------------------------------------------------------------------------
  Sum                            2.75657040E+03  6.47518728E+02 -1.98866895E-11  2.08000001E+02
```

critic2 took 6.9 s, reading the grids included, with 16 threads (AMD EPYC).

The basins hold 208.000 of the cell's 208 valence electrons, and fill 408.48 of its 408.48 Å³. An atom's charge is the valence count that the calculation gives it, less the electrons N in its basin. Its radius is that of a sphere of the basin's volume.

| Site | Atoms | Fractional position | Valence | N | Charge (e) | Volume (Å³) | Radius (Å) |
| --- | --- | --- | --- | --- | --- | --- | --- |
| Sr1 | 2 | 0.169 0.293 0.226 | 10 | 8.454 | +1.546 | 16.34 | 1.57 |
| Sr2 | 2 | 0.207 0.122 0.712 | 10 | 8.444 | +1.556 | 16.45 | 1.58 |
| Li1 | 2 | 0.575 0.456 0.314 | 3 | 2.120 | +0.880 | 3.11 | 0.91 |
| Li2 | 2 | 0.710 0.220 0.841 | 3 | 2.111 | +0.889 | 3.26 | 0.92 |
| Li3 | 2 | 0.189 0.355 0.427 | 3 | 2.126 | +0.874 | 2.99 | 0.89 |
| Li4 | 2 | 0.698 0.286 0.094 | 3 | 2.120 | +0.880 | 3.11 | 0.91 |
| Th1 | 2 | 0.297 0.807 0.469 | 12 | 9.353 | +2.647 | 17.50 | 1.61 |
| Th2 | 2 | 0.205 0.220 0.969 | 12 | 9.351 | +2.649 | 17.51 | 1.61 |
| O1 | 2 | 0.304 0.413 0.558 | 6 | 7.482 | -1.482 | 15.43 | 1.54 |
| O2 | 2 | 0.488 0.043 0.112 | 6 | 7.493 | -1.493 | 15.58 | 1.55 |
| O3 | 2 | 0.796 0.438 0.949 | 6 | 7.477 | -1.477 | 15.94 | 1.56 |
| O4 | 2 | 0.991 0.122 0.396 | 6 | 7.452 | -1.452 | 14.32 | 1.51 |
| O5 | 2 | 0.232 0.643 0.317 | 6 | 7.536 | -1.536 | 17.01 | 1.60 |
| O6 | 2 | 0.261 0.474 0.816 | 6 | 7.522 | -1.522 | 17.55 | 1.61 |
| O7 | 2 | 0.993 0.029 0.116 | 6 | 7.482 | -1.482 | 13.82 | 1.49 |
| O8 | 2 | 0.481 0.133 0.385 | 6 | 7.476 | -1.476 | 14.32 | 1.51 |

For an error bar the charges were found again in r²SCAN with lighter settings: 500 eV, a 2×2×1 mesh, a grid of 80×80×180 points and no rVV10.

```
* Integrated atomic properties
# Integrable properties 1 to 4
# Id   cp   ncp   Name  Z   mult     Volume            Pop             Lap          electrons
  1    1    1      Li   3   --   2.10935527E+01  2.11912266E+00 -1.06417970E-02  2.11990423E+00
  2    2    2      Li   3   --   2.21383220E+01  2.11065188E+00 -1.27918909E-02  2.11167711E+00
  3    3    2      Li   3   --   2.21383220E+01  2.11065188E+00 -1.27918909E-02  2.11167711E+00
  4    4    1      Li   3   --   2.10935527E+01  2.11912266E+00 -1.06417970E-02  2.11990423E+00
  5    5    3      Li   3   --   2.02821677E+01  2.12642491E+00  9.13399877E-03  2.12645174E+00
  6    6    4      Li   3   --   2.10056359E+01  2.12143851E+00  5.97417828E-02  2.12006695E+00
  7    7    3      Li   3   --   2.02821677E+01  2.12642491E+00  9.13399877E-03  2.12645174E+00
  8    8    4      Li   3   --   2.10056359E+01  2.12143851E+00  5.97417828E-02  2.12006695E+00
  9    9    5      O    8   --   1.04027944E+02  9.46081986E+00  3.26196254E-02  7.48235406E+00
  10   10   6      O    8   --   1.04995955E+02  9.47324717E+00 -2.19618947E-03  7.49339457E+00
  11   11   7      O    8   --   1.07460971E+02  9.49558788E+00 -1.42110306E-02  7.47799480E+00
  12   12   8      O    8   --   9.66088183E+01  9.43214119E+00 -1.23292265E-01  7.45317885E+00
  13   13   6      O    8   --   1.04995955E+02  9.47324717E+00 -2.19618947E-03  7.49339457E+00
  14   14   5      O    8   --   1.04027944E+02  9.46081986E+00  3.26196254E-02  7.48235406E+00
  15   15   8      O    8   --   9.66088183E+01  9.43214119E+00 -1.23292265E-01  7.45317885E+00
  16   16   7      O    8   --   1.07460971E+02  9.49558788E+00 -1.42110307E-02  7.47799480E+00
  17   17   9      O    8   --   1.14625699E+02  9.49713748E+00 -1.34281982E-01  7.53583129E+00
  18   18   10     O    8   --   1.18318411E+02  9.60446762E+00  8.28682828E-02  7.52306064E+00
  19   19   10     O    8   --   1.18318411E+02  9.60446762E+00  8.28682828E-02  7.52306064E+00
  20   20   9      O    8   --   1.14625699E+02  9.49713748E+00 -1.34281982E-01  7.53583129E+00
  21   21   11     O    8   --   9.31761088E+01  9.45271246E+00  1.02591514E-01  7.48314008E+00
  22   22   11     O    8   --   9.31761088E+01  9.45271246E+00  1.02591514E-01  7.48314008E+00
  23   23   12     O    8   --   9.65374454E+01  9.43409572E+00  3.52835577E-02  7.47731130E+00
  24   24   12     O    8   --   9.65374454E+01  9.43409572E+00  3.52835577E-02  7.47731130E+00
  25   25   13     Sr   38  --   1.10474651E+02  3.48253011E+01  3.87455627E-01  8.45371425E+00
  26   26   14     Sr   38  --   1.11250127E+02  3.49814691E+01  5.04308789E-02  8.44390264E+00
  27   27   14     Sr   38  --   1.11250127E+02  3.49814691E+01  5.04308789E-02  8.44390264E+00
  28   28   13     Sr   38  --   1.10474651E+02  3.48253011E+01  3.87455628E-01  8.45371425E+00
  29   29   15     Th   90  --   1.18114050E+02  8.02442398E+01  2.10723367E-02  9.34995457E+00
  30   30   16     Th   90  --   1.18175340E+02  8.05622651E+01 -4.83782450E-01  9.34806456E+00
  31   31   16     Th   90  --   1.18175340E+02  8.05622651E+01 -4.83782450E-01  9.34806456E+00
  32   32   15     Th   90  --   1.18114050E+02  8.02442398E+01  2.10723367E-02  9.34995457E+00
------------------------------------------------------------------------------------------------
  Sum                            2.75657040E+03  6.29882245E+02 -1.16001132E-11  2.08000003E+02
```

critic2 took 3.6 s, reading the grids included, with 16 threads (AMD EPYC).

Then they were found with those settings in the hybrid HSE06.

```
       N       E                     dE             d eps       ncg     rms          rms(c)
DAV:   1    -0.298431092770E+03   -0.29843E+03   -0.55234E+00  1248   0.102E+01    0.104E+01
DAV:   2    -0.298516788261E+03   -0.85695E-01   -0.54154E-01  1744   0.319E+00    0.158E+01
DAV:   3    -0.298506339807E+03    0.10448E-01   -0.33772E-02  1760   0.638E-01    0.127E+01
DAV:   4    -0.298496488206E+03    0.98516E-02   -0.44509E-03  1328   0.289E-01    0.964E+00
DAV:   5    -0.298491499484E+03    0.49887E-02   -0.37269E-03  1240   0.192E-01    0.723E+00
DAV:   6    -0.298489314169E+03    0.21853E-02   -0.23997E-03  1104   0.141E-01    0.546E+00
DAV:   7    -0.298488408834E+03    0.90534E-03   -0.15439E-03  1044   0.127E-01    0.411E+00
DAV:   8    -0.298488039053E+03    0.36978E-03   -0.73255E-04   912   0.113E-01    0.310E+00
DAV:   9    -0.298487889274E+03    0.14978E-03   -0.49299E-04   844   0.120E-01    0.233E+00
DAV:  10    -0.298487847916E+03    0.41358E-04   -0.49585E-04   804   0.100E-01    0.176E+00
DAV:  11    -0.298487846649E+03    0.12679E-05   -0.33653E-04   772   0.980E-02    0.132E+00
DAV:  12    -0.298487863403E+03   -0.16755E-04   -0.29157E-04   748   0.825E-02    0.997E-01
DAV:  13    -0.298487885646E+03   -0.22243E-04   -0.24259E-04   736   0.780E-02    0.749E-01
DAV:  14    -0.298487907258E+03   -0.21611E-04   -0.19761E-04   728   0.663E-02
   1 F= -.29848791E+03 E0= -.29848791E+03  d E =-.235211E-22
```

```
* Integrated atomic properties
# Integrable properties 1 to 4
# Id   cp   ncp   Name  Z   mult     Volume            Pop             Lap          electrons
  1    1    1      Li   3   --   2.13046738E+01  2.12344503E+00 -9.24663864E-03  2.12414933E+00
  2    2    2      Li   3   --   2.23379961E+01  2.11435325E+00 -1.17685803E-02  2.11528712E+00
  3    3    2      Li   3   --   2.23379979E+01  2.11435321E+00 -1.17688561E-02  2.11528720E+00
  4    4    1      Li   3   --   2.13046726E+01  2.12344499E+00 -9.24662610E-03  2.12414916E+00
  5    5    3      Li   3   --   2.04656982E+01  2.13113656E+00  2.69135091E-03  2.13107371E+00
  6    6    4      Li   3   --   2.12063115E+01  2.12609538E+00  5.67828403E-02  2.12460973E+00
  7    7    3      Li   3   --   2.04656974E+01  2.13113657E+00  2.69139318E-03  2.13107360E+00
  8    8    4      Li   3   --   2.12063109E+01  2.12609543E+00  5.67826163E-02  2.12460981E+00
  9    9    5      O    8   --   1.04217523E+02  9.47657872E+00  3.71874420E-02  7.49798897E+00
  10   10   6      O    8   --   1.05182654E+02  9.48787156E+00 -4.63643239E-02  7.50781669E+00
  11   11   7      O    8   --   1.07690369E+02  9.51209359E+00  7.88253281E-02  7.49445215E+00
  12   12   8      O    8   --   9.68845933E+01  9.44965536E+00 -1.23096647E-01  7.47048597E+00
  13   13   6      O    8   --   1.05182646E+02  9.48787209E+00 -4.63663218E-02  7.50781641E+00
  14   14   5      O    8   --   1.04217531E+02  9.47657891E+00  3.71879780E-02  7.49798915E+00
  15   15   8      O    8   --   9.68845941E+01  9.44965553E+00 -1.23097108E-01  7.47048608E+00
  16   16   7      O    8   --   1.07690378E+02  9.51209421E+00  7.88302251E-02  7.49445288E+00
  17   17   9      O    8   --   1.14767599E+02  9.50847528E+00 -1.09788313E-01  7.54691432E+00
  18   18   10     O    8   --   1.18439128E+02  9.61644863E+00  6.35061879E-02  7.53461408E+00
  19   19   10     O    8   --   1.18439144E+02  9.61644861E+00  6.35020122E-02  7.53461451E+00
  20   20   9      O    8   --   1.14767602E+02  9.50847610E+00 -1.09787616E-01  7.54691450E+00
  21   21   11     O    8   --   9.33801614E+01  9.46861555E+00  8.22477101E-02  7.49868070E+00
  22   22   11     O    8   --   9.33801654E+01  9.46861520E+00  8.22474867E-02  7.49868066E+00
  23   23   12     O    8   --   9.67458929E+01  9.44951285E+00  4.44910180E-02  7.49262002E+00
  24   24   12     O    8   --   9.67458882E+01  9.44951310E+00  4.44898797E-02  7.49261993E+00
  25   25   13     Sr   38  --   1.10181909E+02  3.48124321E+01  3.97443534E-01  8.44124188E+00
  26   26   14     Sr   38  --   1.10975809E+02  3.49693893E+01  2.55014938E-02  8.43219817E+00
  27   27   14     Sr   38  --   1.10975810E+02  3.49693905E+01  2.55020634E-02  8.43219826E+00
  28   28   13     Sr   38  --   1.10181906E+02  3.48124276E+01  3.97439296E-01  8.44124136E+00
  29   29   15     Th   90  --   1.17225101E+02  8.01888295E+01  9.68720889E-03  9.29497370E+00
  30   30   16     Th   90  --   1.17279763E+02  8.05069442E+01 -4.98096062E-01  9.29289456E+00
  31   31   16     Th   90  --   1.17279767E+02  8.05069253E+01 -4.98096168E-01  9.29289491E+00
  32   32   15     Th   90  --   1.17225104E+02  8.01888297E+01  9.68619608E-03  9.29497381E+00
------------------------------------------------------------------------------------------------
  Sum                            2.75657040E+03  6.29883734E+02 -4.09181369E-13  2.08000003E+02
```

The error bar is the root of the sum of the squares of the two changes in each element's mean. It covers the settings and the choice between these two functionals, and not the choice of how to divide space.

| Element | First run (e) | Lighter settings (e) | HSE06 (e) | ± |
| --- | --- | --- | --- | --- |
| Sr | +1.551 | +1.551 | +1.563 | 0.012 |
| Li | +0.881 | +0.880 | +0.876 | 0.004 |
| Th | +2.648 | +2.651 | +2.706 | 0.055 |
| O | -1.490 | -1.491 | -1.505 | 0.015 |

Hirshfeld's rule divides space otherwise. It shares the density at each point among the atoms in proportion to their free, neutral densities, and usually gives smaller charges. Here it was applied to the smooth valence density of the first run.

```
* Integrated atomic properties
# Integrable properties 1 to 4
# Id   cp   ncp   Name  Z   mult     Volume            Pop             Lap          electrons
  1    1    1      Li   3   --   5.56300374E+01  2.83541320E+00  1.58097365E+00  2.80427957E+00
  2    2    2      Li   3   --   5.68071984E+01  2.82668770E+00  1.58660156E+00  2.79657456E+00
  3    3    2      Li   3   --   5.68071984E+01  2.82668770E+00  1.58660156E+00  2.79657456E+00
  4    4    1      Li   3   --   5.56300374E+01  2.83541320E+00  1.58097365E+00  2.80427957E+00
  5    5    3      Li   3   --   5.04559099E+01  2.84201068E+00  1.50532358E+00  2.80295902E+00
  6    6    4      Li   3   --   5.46738540E+01  2.83527591E+00  1.52875765E+00  2.80097023E+00
  7    7    3      Li   3   --   5.04559099E+01  2.84201068E+00  1.50532358E+00  2.80295902E+00
  8    8    4      Li   3   --   5.46738540E+01  2.83527591E+00  1.52875765E+00  2.80097023E+00
  9    9    5      O    8   --   5.48154730E+01  8.33449582E+00 -3.05062399E+00  6.35186577E+00
  10   10   6      O    8   --   5.56901152E+01  8.35820218E+00 -3.05190824E+00  6.36305475E+00
  11   11   7      O    8   --   5.59661535E+01  8.34489000E+00 -3.05777827E+00  6.34585236E+00
  12   12   8      O    8   --   5.31438117E+01  8.34620057E+00 -3.08727676E+00  6.35053182E+00
  13   13   6      O    8   --   5.56901152E+01  8.35820218E+00 -3.05190824E+00  6.36305475E+00
  14   14   5      O    8   --   5.48154730E+01  8.33449582E+00 -3.05062399E+00  6.35186577E+00
  15   15   8      O    8   --   5.31438117E+01  8.34620057E+00 -3.08727676E+00  6.35053182E+00
  16   16   7      O    8   --   5.59661535E+01  8.34489000E+00 -3.05777827E+00  6.34585236E+00
  17   17   9      O    8   --   5.84686791E+01  8.36308304E+00 -2.96765182E+00  6.39104050E+00
  18   18   10     O    8   --   5.92441159E+01  8.39420742E+00 -2.91833186E+00  6.39491520E+00
  19   19   10     O    8   --   5.92441159E+01  8.39420742E+00 -2.91833186E+00  6.39491520E+00
  20   20   9      O    8   --   5.84686791E+01  8.36308304E+00 -2.96765182E+00  6.39104050E+00
  21   21   11     O    8   --   5.30355833E+01  8.38531816E+00 -3.07502181E+00  6.36690177E+00
  22   22   11     O    8   --   5.30355833E+01  8.38531816E+00 -3.07502181E+00  6.36690177E+00
  23   23   12     O    8   --   5.33718957E+01  8.38152221E+00 -3.09631706E+00  6.35321766E+00
  24   24   12     O    8   --   5.33718957E+01  8.38152221E+00 -3.09631706E+00  6.35321766E+00
  25   25   13     Sr   38  --   1.63602407E+02  3.70040075E+01  3.15233006E+00  9.54896801E+00
  26   26   14     Sr   38  --   1.63403312E+02  3.93715250E+01  3.03195301E+00  9.52849618E+00
  27   27   14     Sr   38  --   1.63403312E+02  3.93715250E+01  3.03195301E+00  9.52849618E+00
  28   28   13     Sr   38  --   1.63602407E+02  3.70040075E+01  3.15233006E+00  9.54896801E+00
  29   29   15     Th   90  --   1.94514707E+02  8.33057682E+01  5.95900345E+00  1.13974245E+01
  30   30   16     Th   90  --   1.95461947E+02  8.58307567E+01  5.95996685E+00  1.14029487E+01
  31   31   16     Th   90  --   1.95461947E+02  8.58307567E+01  5.95996685E+00  1.14029487E+01
  32   32   15     Th   90  --   1.94514707E+02  8.33057682E+01  5.95900345E+00  1.13974245E+01
------------------------------------------------------------------------------------------------
  Sum                            2.75657040E+03  6.47518728E+02 -3.42320838E-10  2.08000001E+02
```

critic2 took 31.0 s, reading the grids included, with 16 threads (AMD EPYC).

| Element | Valence | Mean N | Hirshfeld charge (e) | Bader charge (e) |
| --- | --- | --- | --- | --- |
| Sr | 10 | 9.539 | +0.461 | +1.551 |
| Li | 3 | 2.801 | +0.199 | +0.881 |
| Th | 12 | 11.400 | +0.600 | +2.648 |
| O | 6 | 6.365 | -0.365 | -1.490 |

The nominal charges are oxidation states that were assumed with the composition, and not calculated, so they need not be this structure's. Against them the mean Bader charges are Sr +1.55 for +2 (78%), Li +0.88 for +1 (88%), Th +2.65 for +4 (66%) and O -1.49 for -2 (75%).

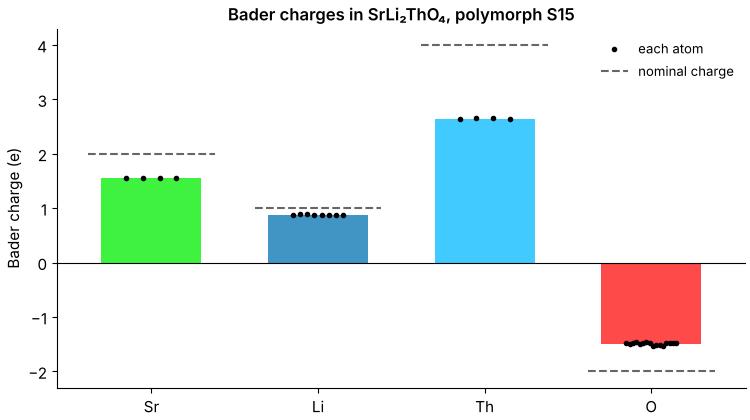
The Bader charge of each atom (dots) and each element's mean (bars), with the assumed nominal charges (dashed).

Neighbours are pairs with no third atom in the sphere that they span, and within 1.2 times either atom's nearest distance, with each distance scaled by the two covalent radii. A contact with under a fifth of the density of the densest one between the same elements is left out, as is one whose line dips twice. Along each pair's straight line the density of all electrons was interpolated, and its least value found. That lies close to the bond critical point of an unbent bond. It is low where closed shells touch, and higher where electrons are shared. Its place divides the distance into two radii.

| Pair | Distance (Å) | In the cell | Least density (e/Å³) | First radius (Å) | Second radius (Å) |
| --- | --- | --- | --- | --- | --- |
| Th2–O6 | 2.307 | 2 | 0.595 | 1.27 | 1.04 |
| Th1–O5 | 2.354 | 2 | 0.538 | 1.29 | 1.06 |
| Th1–O4 | 2.355 | 2 | 0.539 | 1.30 | 1.06 |
| Th1–O1 | 2.368 | 2 | 0.521 | 1.30 | 1.07 |
| Th1–O4 | 2.378 | 2 | 0.509 | 1.31 | 1.07 |
| Th2–O3 | 2.379 | 2 | 0.511 | 1.31 | 1.07 |
| Th2–O7 | 2.390 | 2 | 0.498 | 1.31 | 1.08 |
| Th1–O8 | 2.395 | 2 | 0.490 | 1.32 | 1.08 |
| Th2–O2 | 2.420 | 2 | 0.469 | 1.33 | 1.09 |
| Th1–O8 | 2.424 | 2 | 0.459 | 1.33 | 1.09 |
| Th2–O3 | 2.432 | 2 | 0.459 | 1.34 | 1.09 |
| Th2–O2 | 2.437 | 2 | 0.452 | 1.34 | 1.10 |
| Th1–O1 | 2.438 | 2 | 0.453 | 1.34 | 1.10 |
| Th2–O7 | 2.438 | 2 | 0.450 | 1.34 | 1.10 |
| Sr2–O1 | 2.498 | 2 | 0.253 | 1.30 | 1.20 |
| Sr2–O8 | 2.513 | 2 | 0.245 | 1.31 | 1.21 |
| Sr1–O4 | 2.516 | 2 | 0.247 | 1.31 | 1.21 |
| Sr1–O3 | 2.530 | 2 | 0.243 | 1.32 | 1.21 |
| Sr2–O4 | 2.550 | 2 | 0.226 | 1.33 | 1.22 |
| Sr2–O7 | 2.557 | 2 | 0.228 | 1.33 | 1.23 |
| Sr1–O7 | 2.575 | 2 | 0.220 | 1.34 | 1.24 |
| Sr1–O5 | 2.577 | 2 | 0.221 | 1.34 | 1.24 |
| Sr1–O6 | 2.588 | 2 | 0.211 | 1.35 | 1.24 |
| Sr2–O5 | 2.622 | 2 | 0.197 | 1.36 | 1.26 |
| Sr1–O2 | 2.649 | 2 | 0.187 | 1.38 | 1.27 |
| Sr1–O8 | 2.661 | 2 | 0.181 | 1.38 | 1.28 |
| Sr2–O6 | 2.665 | 2 | 0.186 | 1.36 | 1.31 |
| Li1–O6 | 1.910 | 2 | 0.233 | 0.71 | 1.20 |
| Li3–O1 | 1.915 | 2 | 0.231 | 0.71 | 1.21 |
| Li4–O6 | 1.993 | 2 | 0.190 | 0.74 | 1.26 |
| Li4–O2 | 1.999 | 2 | 0.185 | 0.74 | 1.26 |
| Li3–O4 | 2.002 | 2 | 0.189 | 0.74 | 1.26 |
| Li4–O7 | 2.014 | 2 | 0.177 | 0.75 | 1.27 |
| Li3–O8 | 2.017 | 2 | 0.180 | 0.75 | 1.27 |
| Li2–O7 | 2.028 | 2 | 0.170 | 0.75 | 1.28 |
| Li4–O3 | 2.031 | 2 | 0.171 | 0.75 | 1.28 |
| Li1–O5 | 2.055 | 2 | 0.164 | 0.76 | 1.29 |
| Li2–O2 | 2.073 | 2 | 0.154 | 0.77 | 1.31 |
| Li2–O5 | 2.090 | 2 | 0.146 | 0.77 | 1.32 |
| Li2–O3 | 2.132 | 2 | 0.132 | 0.79 | 1.34 |
| Li3–Th1 | 2.931 | 2 | 0.094 | 0.94 | 1.99 |
| Li1–Th1 | 2.967 | 2 | 0.071 | 0.95 | 2.02 |
| Li4–Th2 | 2.996 | 2 | 0.090 | 0.93 | 2.07 |
| Li3–Th1 | 3.066 | 2 | 0.087 | 0.95 | 2.12 |
| Li4–Th2 | 3.093 | 2 | 0.085 | 0.96 | 2.13 |
| Sr1–Th2 | 3.362 | 2 | 0.084 | 1.58 | 1.78 |
| Sr2–Th2 | 3.414 | 2 | 0.079 | 1.60 | 1.81 |
| Sr1–Li3 | 2.650 | 2 | 0.063 | 1.70 | 0.95 |
| Sr2–Li1 | 2.918 | 2 | 0.056 | 1.84 | 1.08 |
| Sr1–Li1 | 2.983 | 2 | 0.049 | 1.88 | 1.10 |
| Sr1–Li2 | 3.017 | 2 | 0.051 | 1.93 | 1.09 |
| Sr2–Li4 | 3.116 | 2 | 0.054 | 1.90 | 1.22 |
| Sr1–Li2 | 3.155 | 2 | 0.055 | 1.96 | 1.20 |
| Sr1–Li4 | 3.226 | 2 | 0.072 | 1.81 | 1.42 |
| Sr2–Li2 | 3.255 | 2 | 0.065 | 2.18 | 1.07 |
| Li1–Li2 | 2.810 | 2 | 0.057 | 1.80 | 1.01 |
| Sr1–Sr2 | 3.509 | 2 | 0.048 | 1.75 | 1.75 |

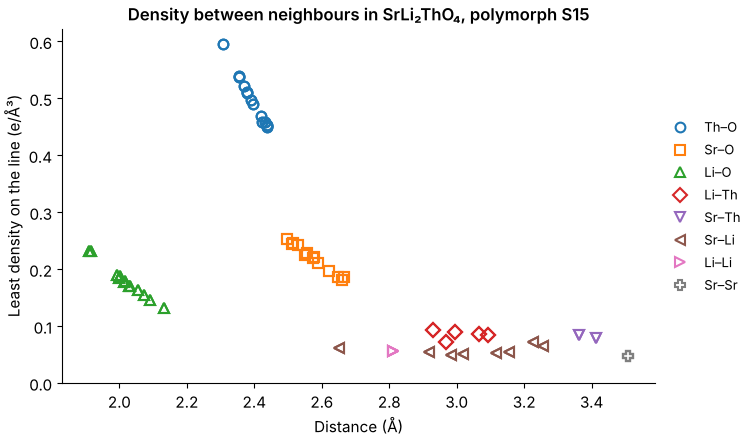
The least electron density on the straight line between each pair of neighbours, against their distance.

This is the density in e/Å³ along the densest contact of each pair of elements, against the share of the way from the first atom to the second.

| Share | Th–O, 2.31 Å | Sr–O, 2.50 Å | Li–O, 1.91 Å | Li–Th, 2.93 Å | Sr–Th, 3.36 Å | Sr–Li, 3.23 Å | Li–Li, 2.81 Å | Sr–Sr, 3.51 Å |
| --- | --- | --- | --- | --- | --- | --- | --- | --- |
| 0.15 | 46.9 | 16.9 | 4.33 | 0.992 | 4.89 | 5.56 | 1.16 | 4.34 |
| 0.20 | 19.5 | 5.02 | 1.7 | 0.288 | 2.46 | 2.71 | 0.334 | 2.19 |
| 0.25 | 7.44 | 2.92 | 0.724 | 0.124 | 1.22 | 1.41 | 0.124 | 1.02 |
| 0.30 | 3.49 | 1.81 | 0.36 | 0.0952 | 0.546 | 0.658 | 0.0765 | 0.432 |
| 0.35 | 2.05 | 1.04 | 0.243 | 0.0963 | 0.242 | 0.296 | 0.0674 | 0.181 |
| 0.40 | 1.31 | 0.588 | 0.242 | 0.107 | 0.124 | 0.146 | 0.0663 | 0.0873 |
| 0.45 | 0.879 | 0.351 | 0.306 | 0.127 | 0.0871 | 0.0914 | 0.066 | 0.0553 |
| 0.50 | 0.657 | 0.26 | 0.425 | 0.17 | 0.0899 | 0.0747 | 0.0646 | 0.048 |
| 0.55 | 0.595 | 0.27 | 0.619 | 0.264 | 0.128 | 0.0716 | 0.0618 | 0.0555 |
| 0.60 | 0.674 | 0.365 | 0.932 | 0.465 | 0.231 | 0.072 | 0.0584 | 0.088 |
| 0.65 | 0.92 | 0.573 | 1.43 | 0.857 | 0.467 | 0.0723 | 0.0568 | 0.183 |
| 0.70 | 1.41 | 0.977 | 2.19 | 1.57 | 0.962 | 0.0734 | 0.0652 | 0.435 |
| 0.75 | 2.27 | 1.72 | 3.33 | 2.94 | 1.92 | 0.0875 | 0.115 | 1.03 |
| 0.80 | 3.67 | 3.02 | 4.9 | 7.01 | 4.09 | 0.18 | 0.33 | 2.2 |
| 0.85 | 5.67 | 5.04 | 6.88 | 23.2 | 13.5 | 0.657 | 1.17 | 4.34 |

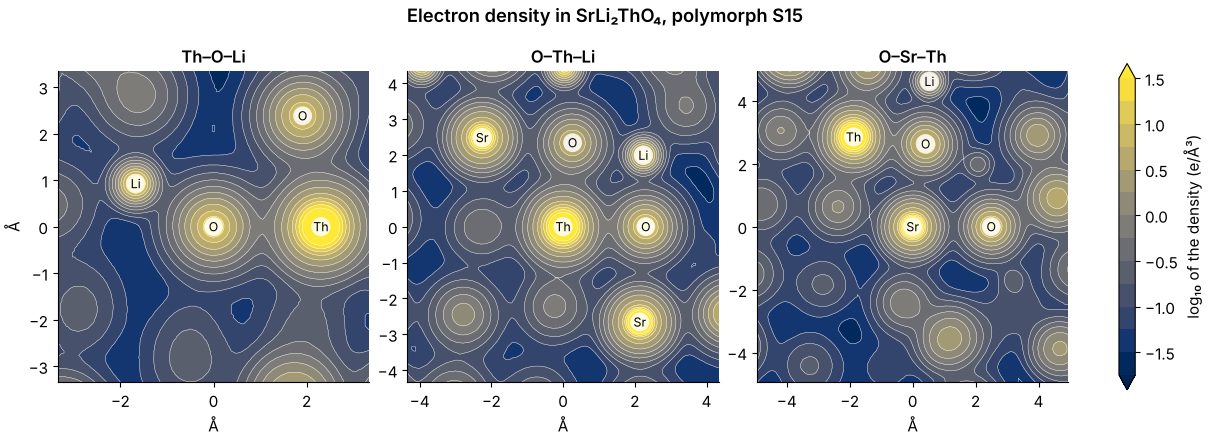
The density of all electrons in planes through Th–O–Li, O–Th–Li and O–Sr–Th, with contours a quarter of a decade apart. Atoms within 0.35 Å of a plane are labelled.

The electron localisation function, ELF, is near 1 where electrons pair, 0.5 in a uniform gas, and near 0 between closed shells. It was found from the smooth valence orbitals on a grid of 36×36×80 points, so it is only qualitative near a nucleus, and means nothing inside the cores. These are its values along the same lines.

| Share | Th–O | Sr–O | Li–O | Li–Th | Sr–Th | Sr–Li | Li–Li | Sr–Sr |
| --- | --- | --- | --- | --- | --- | --- | --- | --- |
| 0.25 | 0.82 | 0.88 | 0.52 | 0.00 | 0.85 | 0.87 | 0.02 | 0.84 |
| 0.30 | 0.83 | 0.87 | 0.08 | 0.03 | 0.68 | 0.74 | 0.01 | 0.64 |
| 0.35 | 0.80 | 0.80 | 0.00 | 0.04 | 0.28 | 0.37 | 0.03 | 0.24 |
| 0.40 | 0.68 | 0.55 | 0.08 | 0.06 | 0.06 | 0.10 | 0.05 | 0.05 |
| 0.45 | 0.47 | 0.21 | 0.31 | 0.06 | 0.03 | 0.03 | 0.07 | 0.02 |
| 0.50 | 0.29 | 0.09 | 0.61 | 0.09 | 0.03 | 0.03 | 0.08 | 0.02 |
| 0.55 | 0.26 | 0.13 | 0.77 | 0.18 | 0.07 | 0.04 | 0.09 | 0.02 |
| 0.60 | 0.39 | 0.38 | 0.83 | 0.43 | 0.23 | 0.04 | 0.06 | 0.05 |
| 0.65 | 0.62 | 0.67 | 0.85 | 0.70 | 0.56 | 0.04 | 0.03 | 0.25 |
| 0.70 | 0.79 | 0.81 | 0.85 | 0.83 | 0.80 | 0.02 | 0.01 | 0.65 |
| 0.75 | 0.83 | 0.85 | 0.83 | 0.86 | 0.88 | 0.02 | 0.03 | 0.85 |

| Pair | Mean ELF where the density is least |
| --- | --- |
| Th–O | 0.23 |
| Sr–O | 0.08 |
| Li–O | 0.03 |
| Li–Th | 0.03 |
| Sr–Th | 0.02 |
| Sr–Li | 0.03 |
| Li–Li | 0.03 |
| Sr–Sr | 0.02 |

Its maxima above 0.6 that lie over 0.45 Å from every nucleus mark bonding pairs, lone pairs, or the closed outer shell of an anion or a cation. One this close to a heavy atom can lie inside its core. In a void with almost no density the function is unreliable. Those over 0.5 Å beyond the nearest atom's covalent radius aren't listed. This is the highest beside each site.

| Nearest site | ELF | Fractional position | Distance (Å) | Next nearest | Its distance (Å) |
| --- | --- | --- | --- | --- | --- |
| Th2 | 0.91 | 0.333 0.250 0.962 | 0.79 | O6 | 2.10 |
| Th1 | 0.91 | 0.833 0.222 0.538 | 0.80 | O4 | 2.10 |
| Sr2 | 0.89 | 0.222 0.000 0.738 | 0.72 | O7 | 2.21 |
| Sr1 | 0.89 | 0.278 0.333 0.212 | 0.72 | O3 | 2.26 |
| O6 | 0.85 | 0.694 0.500 0.225 | 0.58 | Li1 | 1.33 |
| O5 | 0.85 | 0.222 0.611 0.275 | 0.60 | Li2 | 1.72 |
| O3 | 0.85 | 0.778 0.389 0.912 | 0.60 | Li2 | 1.54 |
| O4 | 0.85 | 0.028 0.833 0.650 | 0.61 | Sr1 | 2.04 |
| O1 | 0.85 | 0.722 0.639 0.400 | 0.60 | Sr2 | 1.91 |
| O7 | 0.85 | 0.083 0.972 0.138 | 0.60 | Li2 | 1.46 |
| O8 | 0.85 | 0.389 0.194 0.400 | 0.62 | Li3 | 1.40 |
| O2 | 0.84 | 0.611 0.917 0.875 | 0.60 | Li2 | 1.92 |

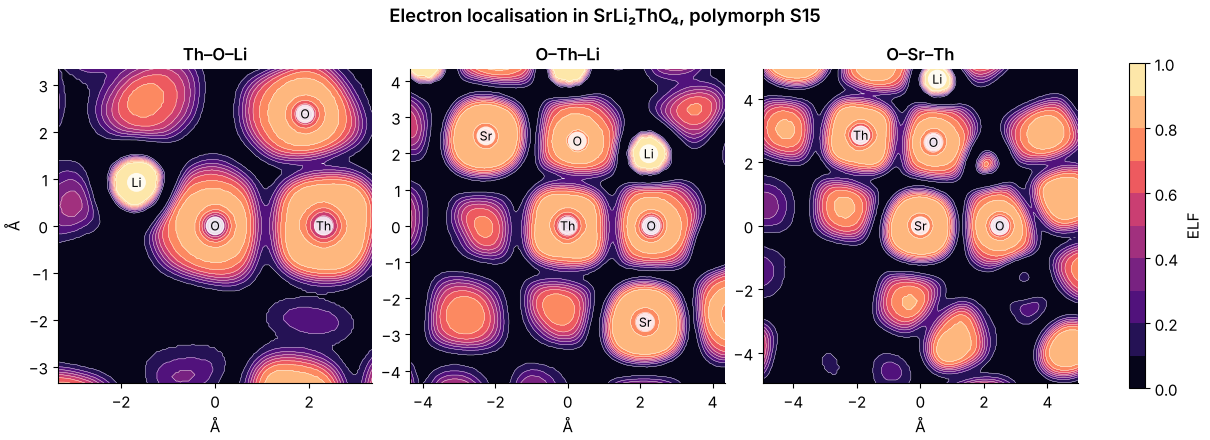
The electron localisation function of the valence electrons in planes through Th–O–Li, O–Th–Li and O–Sr–Th. Atoms within 0.35 Å of a plane are labelled, and values inside their cores mean nothing. Any specks or ragged edges where the density is low are numerical noise.

VASP averages an electron's electrostatic energy in the smooth density over a small sphere round each nucleus. Between atoms of one element, a lower energy tends to bind the core electrons more tightly. It isn't a core level, which also feels exchange and correlation, and the true shape of the atom's own shells inside its sphere. So calculated core levels can split by more or less. These are VASP's values in eV, with the atoms in order of atomic number.

```
 average (electrostatic) potential at core
       1 -39.3007       2 -39.3960       3 -39.3960       4 -39.3007       5 -39.4066
       6 -38.9552       7 -39.4066       8 -38.9552       9-118.1882      10-117.9565
      11-117.9467      12-118.1067      13-117.9565      14-118.1882      15-118.1067
      16-117.9467      17-117.9165      18-117.7355      19-117.7355      20-117.9165
      21-117.9827      22-117.9827      23-118.2249      24-118.2249      25 -59.3685
      26 -59.3809      27 -59.3809      28 -59.3685      29 -64.8927      30 -64.8396
      31 -64.8396      32 -64.8927
```

| Site | Energy at the core (eV) | Below the element's mean (eV) | Madelung potential of the Bader charges (V) | Of the nominal charges (V) |
| --- | --- | --- | --- | --- |
| Sr1 | -59.368 | -0.01 | -15.14 | -20.43 |
| Sr2 | -59.381 | +0.01 | -15.21 | -20.17 |
| Li1 | -39.301 | +0.04 | -12.94 | -16.46 |
| Li2 | -39.396 | +0.13 | -12.78 | -15.83 |
| Li3 | -39.407 | +0.14 | -12.38 | -15.21 |
| Li4 | -38.955 | -0.31 | -13.09 | -16.00 |
| Th1 | -64.893 | +0.03 | -24.54 | -35.89 |
| Th2 | -64.840 | -0.03 | -24.65 | -35.80 |
| O1 | -118.188 | +0.18 | +16.15 | +21.97 |
| O2 | -117.957 | -0.05 | +16.01 | +21.62 |
| O3 | -117.947 | -0.06 | +15.58 | +21.49 |
| O4 | -118.107 | +0.10 | +15.77 | +21.89 |
| O5 | -117.916 | -0.09 | +15.99 | +20.23 |
| O6 | -117.736 | -0.27 | +15.59 | +19.95 |
| O7 | -117.983 | -0.02 | +16.10 | +21.92 |
| O8 | -118.225 | +0.22 | +16.20 | +21.98 |

The Madelung potentials are Ewald sums over point charges at the other nuclei. A higher one binds electrons more tightly, but it leaves out the atom's own charge and the shapes of its neighbours, so it need not follow small shifts. Their energy, E = ½ Σ qV, is -12.88 eV per atom with the Bader charges and -24.17 with the nominal ones.

## Thermal expansion and heat capacity of polymorph S15

The potential here is PET-OMat (pet-omat-s v1.0.0), an open one that learned PBE and covers these elements. It has no spin–orbit coupling, and no bar covers that. Th is given a mass of 232.04, and the heat and damage of radioactive decay are left out.

A harmonic crystal doesn't expand. A real one does because its frequencies change with strain, so that straining it can lower the phonons' free energy at the cost of some elastic energy. Two routes are taken. The first expands to first order about the static structure, which gives every direction. The second finds the least of the free energy over several volumes, which also gives the bulk modulus against temperature, but it keeps the static shape of the cell at each volume. Neither includes the change of frequency that the phonons' own amplitudes bring.

### Polymorph S15

The structure (P-1, 32 atoms) was taken from DFT and relaxed again in PET-OMat, since phonons need a structure at rest in the forces that are used. Its volume went from 12.765 to 13.197 Å³ per atom, a change of 3.4%, and the furthest that an atom moved within the cell was 0.053 Å. The conventional cell is then a = 5.816, b = 5.846 and c = 12.840 Å, with α = 81.0°, β = 88.2° and γ = 78.3°.

The force constants come from moving each of the 32 atoms of the primitive cell by ±0.02 Å along three axes, in a supercell of 416 atoms whose shortest repeat is 18.1 Å. On a mesh of 10×10×4 wave vectors, which avoids Γ, the frequencies reach 18.34 THz and average 8.99 THz. The lowest is 0.37 THz, so none is imaginary.

The mesh's modes are spread as follows, per atom of the crystal. Each mode is divided among the elements by their shares of its kinetic energy.

| Frequency (THz) | All | Li | O | Sr | Th |
| --- | --- | --- | --- | --- | --- |
| 0.00 to 0.61 | 0.0013 | 0.0000 | 0.0002 | 0.0003 | 0.0007 |
| 0.61 to 1.22 | 0.0088 | 0.0003 | 0.0013 | 0.0019 | 0.0053 |
| 1.22 to 1.83 | 0.0380 | 0.0010 | 0.0045 | 0.0067 | 0.0258 |
| 1.83 to 2.45 | 0.0978 | 0.0018 | 0.0078 | 0.0230 | 0.0652 |
| 2.45 to 3.06 | 0.1525 | 0.0028 | 0.0073 | 0.0629 | 0.0796 |
| 3.06 to 3.67 | 0.1459 | 0.0032 | 0.0070 | 0.0615 | 0.0742 |
| 3.67 to 4.28 | 0.1014 | 0.0028 | 0.0050 | 0.0518 | 0.0418 |
| 4.28 to 4.89 | 0.0945 | 0.0041 | 0.0063 | 0.0626 | 0.0215 |
| 4.89 to 5.50 | 0.1091 | 0.0051 | 0.0131 | 0.0701 | 0.0208 |
| 5.50 to 6.11 | 0.0620 | 0.0059 | 0.0438 | 0.0082 | 0.0042 |
| 6.11 to 6.72 | 0.0866 | 0.0124 | 0.0650 | 0.0037 | 0.0054 |
| 6.72 to 7.34 | 0.1339 | 0.0153 | 0.1088 | 0.0045 | 0.0053 |
| 7.34 to 7.95 | 0.1461 | 0.0208 | 0.1175 | 0.0033 | 0.0046 |
| 7.95 to 8.56 | 0.1700 | 0.0311 | 0.1335 | 0.0024 | 0.0031 |
| 8.56 to 9.17 | 0.1723 | 0.0415 | 0.1269 | 0.0017 | 0.0022 |
| 9.17 to 9.78 | 0.1764 | 0.0487 | 0.1245 | 0.0014 | 0.0018 |
| 9.78 to 10.39 | 0.1691 | 0.0552 | 0.1113 | 0.0011 | 0.0015 |
| 10.39 to 11.00 | 0.1541 | 0.0583 | 0.0934 | 0.0010 | 0.0014 |
| 11.00 to 11.62 | 0.1317 | 0.0509 | 0.0786 | 0.0009 | 0.0014 |
| 11.62 to 12.23 | 0.1347 | 0.0587 | 0.0740 | 0.0009 | 0.0011 |
| 12.23 to 12.84 | 0.1389 | 0.0572 | 0.0794 | 0.0010 | 0.0012 |
| 12.84 to 13.45 | 0.1256 | 0.0532 | 0.0700 | 0.0010 | 0.0014 |
| 13.45 to 14.06 | 0.0663 | 0.0337 | 0.0312 | 0.0005 | 0.0007 |
| 14.06 to 14.67 | 0.1041 | 0.0655 | 0.0365 | 0.0007 | 0.0014 |
| 14.67 to 15.28 | 0.0677 | 0.0381 | 0.0281 | 0.0005 | 0.0009 |
| 15.28 to 15.89 | 0.0359 | 0.0143 | 0.0208 | 0.0003 | 0.0005 |
| 15.89 to 16.51 | 0.0402 | 0.0188 | 0.0207 | 0.0004 | 0.0003 |
| 16.51 to 17.12 | 0.0595 | 0.0191 | 0.0396 | 0.0004 | 0.0005 |
| 17.12 to 17.73 | 0.0409 | 0.0163 | 0.0238 | 0.0003 | 0.0006 |
| 17.73 to 18.34 | 0.0348 | 0.0138 | 0.0203 | 0.0003 | 0.0005 |

#### Heat capacity and entropy

With x = hν/kT, a mode adds k·x²eˣ/(eˣ − 1)² to the heat capacity, k[x/(eˣ − 1) − ln(1 − e⁻ˣ)] to the entropy, and hν/2 + kT ln(1 − e⁻ˣ) to the free energy. These are averaged over the mesh, and given per atom. The mean square frequency is 98.33 THz², which corresponds to a Debye temperature of (h/k)·√(5⟨ν²⟩/3) = 614 K.

| T (K) | Free energy (meV) | Energy (meV) | Entropy (k) | Cv (k) | Cv (J/(g K)) |
| --- | --- | --- | --- | --- | --- |
| 0 | 55.79 | 55.79 | 0.0000 | 0.0000 | 0.0000 |
| 30 | 55.76 | 55.89 | 0.0508 | 0.1413 | 0.0236 |
| 40 | 55.69 | 56.06 | 0.1067 | 0.2551 | 0.0427 |
| 50 | 55.57 | 56.33 | 0.1766 | 0.3761 | 0.0629 |
| 75 | 54.97 | 57.49 | 0.3895 | 0.7010 | 0.1173 |
| 100 | 53.87 | 59.36 | 0.6376 | 1.0388 | 0.1738 |
| 125 | 52.21 | 61.95 | 0.9039 | 1.3540 | 0.2265 |
| 150 | 49.97 | 65.17 | 1.1755 | 1.6261 | 0.2721 |
| 200 | 43.76 | 73.11 | 1.7033 | 2.0345 | 0.3404 |
| 250 | 35.36 | 82.50 | 2.1881 | 2.3020 | 0.3852 |
| 300 | 24.97 | 92.82 | 2.6245 | 2.4787 | 0.4147 |
| 350 | 12.80 | 103.77 | 3.0162 | 2.5987 | 0.4348 |
| 400 | −0.96 | 115.16 | 3.3690 | 2.6830 | 0.4489 |
| 450 | −16.18 | 126.86 | 3.6888 | 2.7439 | 0.4591 |
| 500 | −32.71 | 138.79 | 3.9803 | 2.7892 | 0.4667 |
| 600 | −69.29 | 163.11 | 4.4947 | 2.8504 | 0.4769 |
| 700 | −109.97 | 187.85 | 4.9372 | 2.8887 | 0.4833 |
| 800 | −154.22 | 212.86 | 5.3247 | 2.9140 | 0.4876 |
| 900 | −201.62 | 238.05 | 5.6690 | 2.9317 | 0.4905 |
| 1000 | −251.82 | 263.37 | 5.9786 | 2.9444 | 0.4927 |

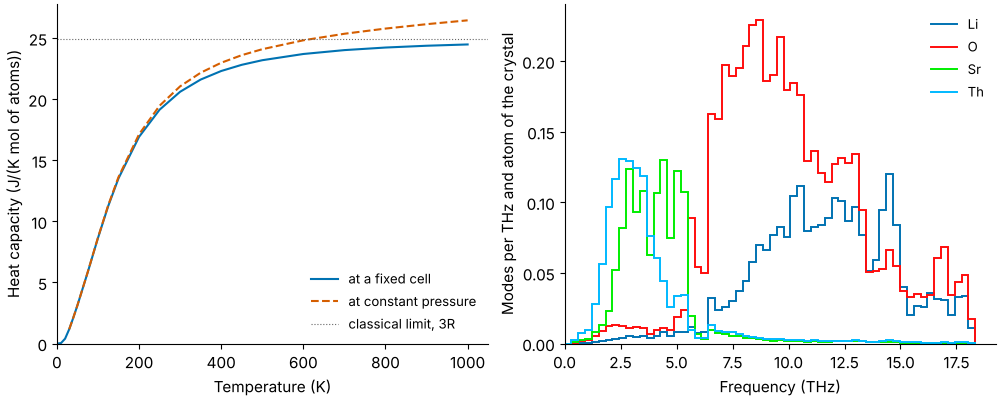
The lattice's heat capacity in S15 (left), and the density of the phonons from which it comes, divided among the elements by their shares of each mode's kinetic energy (right).

#### Stiffness

The cell was strained by ±0.6% in each of the six Voigt directions, with shears as engineering strains, and its atoms were relaxed each time. x, y and z are the Cartesian axes in which the conventional cell's unit vectors are a = (1.000, 0.000, 0.000), b = (0.203, 0.979, 0.000), c = (0.031, 0.153, 0.988). Stresses are in GPa, and positive in tension.

| Strain | xx | yy | zz | yz | xz | xy | Energy (meV/atom) | Largest shift (Å) |
| --- | --- | --- | --- | --- | --- | --- | --- | --- |
| +xx | 0.861 | 0.213 | 0.299 | 0.065 | −0.062 | 0.020 | 0.215 | 0.013 |
| −xx | −0.917 | −0.207 | −0.311 | −0.055 | 0.063 | −0.039 | 0.226 | 0.014 |
| +yy | 0.233 | 1.115 | 0.355 | 0.041 | −0.011 | −0.080 | 0.289 | 0.012 |
| −yy | −0.225 | −1.196 | −0.367 | −0.026 | −0.001 | 0.090 | 0.297 | 0.008 |
| +zz | 0.289 | 0.351 | 1.160 | 0.047 | −0.049 | 0.011 | 0.289 | 0.009 |
| −zz | −0.321 | −0.363 | −1.225 | −0.037 | 0.052 | −0.018 | 0.300 | 0.008 |
| +yz | 0.052 | 0.014 | 0.034 | 0.317 | −0.012 | 0.007 | 0.079 | 0.011 |
| −yz | −0.066 | −0.013 | −0.049 | −0.320 | 0.007 | −0.013 | 0.079 | 0.011 |
| +xz | −0.068 | −0.001 | −0.055 | −0.009 | 0.277 | 0.022 | 0.069 | 0.007 |
| −xz | 0.059 | −0.002 | 0.046 | 0.010 | −0.277 | −0.024 | 0.069 | 0.007 |
| +xy | 0.026 | −0.092 | 0.013 | 0.012 | 0.023 | 0.251 | 0.062 | 0.008 |
| −xy | −0.036 | 0.090 | −0.016 | −0.008 | −0.023 | −0.258 | 0.063 | 0.008 |

Each column of the stiffness is the difference between two such stresses over 0.012. So C₁₁ = (0.861 − (−0.917))/0.012 = 148.1 GPa. Making the matrix symmetric and giving it the relaxed structure's symmetry changes no entry by more than 1.7 GPa.

| C (GPa) | xx | yy | zz | yz | xz | xy |
| --- | --- | --- | --- | --- | --- | --- |
| xx | 148.1 | 36.6 | 50.8 | 9.8 | −10.5 | 5.0 |
| yy | 36.6 | 192.6 | 59.9 | 3.9 | −0.3 | −14.7 |
| zz | 50.8 | 59.9 | 198.7 | 7.0 | −8.4 | 2.5 |
| yz | 9.8 | 3.9 | 7.0 | 53.1 | −1.6 | 1.6 |
| xz | −10.5 | −0.3 | −8.4 | −1.6 | 46.1 | 3.8 |
| xy | 5.0 | −14.7 | 2.5 | 1.6 | 3.8 | 42.4 |

Its least eigenvalue is 37.0 GPa, so it resists every strain. Its inverse is the compliance S, and one over the sum of S's upper left nine entries is the static bulk modulus under even pressure, 88.0 GPa.

#### Grüneisen parameters

The force constants were calculated again in each of the twelve strained cells. A mode with eigenvector e and angular frequency ω then has γᵢ = −⟨e|∂D/∂εᵢ|e⟩/(2ω²) = −∂ln ω/∂εᵢ, where D is the dynamical matrix, and its volume parameter is the mean of γ along x, y and z. The optical modes at Γ are these. Modes within 0.005 THz share their mean. No separate long-range electric term is added to the phonons, so the splitting of longitudinal from transverse optical modes is missing at Γ and rough near it.

| Mode | THz | Mostly | γ xx | γ yy | γ zz | γ volume |
| --- | --- | --- | --- | --- | --- | --- |
| 4 | 1.62 | Th 81% | 3.16 | 1.27 | 2.28 | 2.24 |
| 5 | 1.67 | Th 84% | 2.46 | 1.09 | 2.53 | 2.03 |
| 6 | 2.36 | Sr 80% | 3.30 | 1.77 | 1.62 | 2.23 |
| 7 | 2.53 | Sr 84% | 0.81 | 2.26 | 2.84 | 1.97 |
| 8 | 2.90 | Sr 53% | 2.18 | 0.78 | 3.96 | 2.31 |
| 9 | 2.99 | Sr 73% | 2.88 | 2.34 | 1.69 | 2.30 |
| 10 | 3.02 | Th 92% | 1.30 | 0.85 | 2.20 | 1.45 |
| 11 | 3.12 | Th 63% | 1.85 | 1.41 | 2.30 | 1.85 |
| 12 | 3.27 | Th 65% | 1.05 | 1.96 | 3.28 | 2.10 |
| 13 | 3.37 | Th 77% | 1.23 | −0.42 | 0.96 | 0.59 |
| 14 | 3.50 | Th 53% | 2.99 | 0.58 | 1.80 | 1.79 |
| 15 | 3.96 | Th 65% | 0.44 | 0.80 | 0.95 | 0.73 |
| 16 | 4.03 | Th 68% | 0.86 | 2.28 | −0.01 | 1.04 |
| 17 | 4.09 | Sr 77% | 2.57 | 2.62 | 0.98 | 2.06 |
| 18 | 4.31 | Th 45% | 1.59 | 3.19 | 1.30 | 2.03 |
| 19 | 4.47 | Sr 91% | 3.28 | 1.30 | 0.49 | 1.69 |
| 20 | 4.98 | Sr 66% | 1.98 | 0.48 | 3.34 | 1.93 |
| 21 | 5.00 | Sr 77% | 2.94 | 0.25 | 4.33 | 2.50 |
| 22 | 5.08 | Sr 57% | 1.87 | 1.24 | 2.75 | 1.95 |
| 23 | 5.23 | Sr 77% | 2.95 | 0.57 | 3.57 | 2.36 |
| 24 | 5.39 | Sr 63% | 1.96 | 1.89 | 3.25 | 2.37 |
| 25 | 5.56 | O 84% | 3.35 | 1.39 | 0.54 | 1.76 |
| 26 | 5.81 | O 83% | 2.74 | 0.80 | 0.16 | 1.23 |
| 27 | 6.20 | O 75% | 1.63 | 3.07 | 1.85 | 2.18 |
| 28 | 6.31 | O 85% | 2.92 | 1.90 | 1.31 | 2.04 |
| 29 | 6.48 | O 85% | 2.40 | 2.99 | 0.55 | 1.98 |
| 30 | 6.65 | O 67% | 2.94 | 4.87 | 3.31 | 3.71 |
| 31 | 6.92 | O 85% | 1.88 | 2.50 | 1.66 | 2.01 |
| 32 | 6.96 | O 87% | 0.52 | 4.26 | 1.12 | 1.97 |
| 33 | 7.05 | O 81% | 1.91 | 2.14 | 0.89 | 1.65 |
| 34 | 7.25 | O 80% | 1.73 | 1.95 | 2.82 | 2.17 |
| 35 | 7.34 | O 81% | 1.89 | 2.55 | 1.98 | 2.14 |
| 36 | 7.39 | O 75% | 2.31 | 1.64 | 2.39 | 2.11 |
| 37 | 7.58 | O 81% | 1.62 | 1.70 | 2.95 | 2.09 |
| 38 | 7.75 | O 82% | 0.29 | 1.77 | 1.05 | 1.04 |
| 39 | 7.77 | O 86% | 0.04 | 2.15 | 1.49 | 1.22 |
| 40 | 7.83 | O 69% | 1.99 | 2.48 | 1.28 | 1.91 |
| 41 | 8.09 | O 66% | 1.34 | 1.14 | 1.33 | 1.27 |
| 42 | 8.35 | O 83% | 1.10 | 1.09 | 1.19 | 1.13 |
| 43 | 8.44 | O 72% | 0.81 | 1.03 | 1.49 | 1.11 |
| 44 | 8.53 | O 79% | 0.83 | 1.06 | 2.42 | 1.44 |
| 45 | 8.56 | O 61% | 1.38 | 1.85 | 1.51 | 1.58 |
| 46 | 8.67 | O 83% | 0.23 | 1.50 | 1.07 | 0.93 |
| 47 | 8.72 | O 89% | 1.96 | 2.15 | 0.12 | 1.41 |
| 48 | 8.80 | O 58% | 0.90 | 1.63 | 0.60 | 1.05 |
| 49 | 8.92 | O 87% | 1.40 | 2.07 | 2.01 | 1.83 |
| 50 | 9.04 | O 93% | 1.15 | 1.88 | 2.28 | 1.77 |
| 51 | 9.17 | O 70% | 1.27 | 1.02 | 1.16 | 1.15 |
| 52 | 9.39 | O 63% | 0.70 | 2.24 | 0.42 | 1.12 |
| 53 | 9.51 | O 77% | 1.31 | 1.48 | 0.87 | 1.22 |
| 54 | 9.54 | O 68% | 0.85 | 0.97 | 1.08 | 0.97 |
| 55 | 9.65 | O 55% | 0.75 | 2.19 | 1.38 | 1.44 |
| 56 | 9.75 | O 68% | 0.79 | 1.92 | 1.32 | 1.34 |
| 57 | 9.94 | O 81% | 0.68 | 0.56 | 2.32 | 1.19 |
| 58 | 10.04 | Li 52% | 0.75 | 1.11 | 1.41 | 1.09 |
| 59 | 10.15 | O 80% | 0.08 | 3.30 | 1.16 | 1.51 |
| 60 | 10.31 | O 68% | 1.09 | 1.07 | 2.02 | 1.39 |
| 61 | 10.41 | Li 62% | 0.63 | 0.61 | 1.07 | 0.77 |
| 62 | 10.46 | O 81% | 0.84 | 1.03 | 1.30 | 1.06 |
| 63 | 10.64 | O 72% | 0.67 | 1.09 | 1.55 | 1.10 |
| 64 | 10.74 | Li 61% | 1.38 | 0.98 | 2.12 | 1.49 |
| 65 | 10.76 | O 48% | 1.01 | 0.56 | 1.82 | 1.13 |
| 66 | 11.10 | O 62% | 0.64 | 0.12 | 1.14 | 0.63 |
| 67 | 11.15 | O 70% | 0.79 | 2.19 | 0.96 | 1.31 |
| 68 | 11.20 | O 54% | 0.93 | 1.36 | 0.93 | 1.07 |
| 69 | 11.26 | O 65% | 0.62 | 1.00 | 1.55 | 1.06 |
| 70 | 11.53 | Li 68% | 0.96 | 0.92 | 0.87 | 0.92 |
| 71 | 11.92 | O 66% | 0.78 | 1.12 | 0.85 | 0.91 |
| 72 | 12.00 | O 66% | 0.59 | 0.80 | 1.66 | 1.02 |
| 73 | 12.17 | Li 74% | 1.51 | 0.75 | 1.10 | 1.12 |
| 74 | 12.41 | Li 59% | 0.72 | 1.45 | 0.45 | 0.87 |
| 75 | 12.59 | O 54% | 0.78 | 0.86 | 0.48 | 0.71 |
| 76 | 12.75 | O 60% | 0.90 | 0.78 | 0.97 | 0.88 |
| 77 | 12.76 | O 57% | 0.90 | 0.78 | 0.97 | 0.88 |
| 78 | 12.95 | O 57% | 0.90 | 1.00 | 0.83 | 0.91 |
| 79 | 13.03 | O 79% | 1.49 | 0.64 | 0.84 | 0.99 |
| 80 | 13.13 | O 57% | 0.68 | 1.10 | 0.76 | 0.85 |
| 81 | 13.15 | O 49% | 0.55 | 0.63 | 0.67 | 0.61 |
| 82 | 13.27 | O 53% | 0.92 | 1.05 | 0.96 | 0.97 |
| 83 | 13.50 | O 69% | 1.14 | 0.80 | 0.59 | 0.84 |
| 84 | 13.80 | O 70% | 0.57 | 0.92 | 0.66 | 0.71 |
| 85 | 13.84 | Li 54% | 0.88 | 0.61 | 1.23 | 0.91 |
| 86 | 14.25 | Li 92% | 1.73 | 3.10 | 1.29 | 2.04 |
| 87 | 14.54 | Li 64% | 0.86 | 1.46 | 1.08 | 1.13 |
| 88 | 14.66 | Li 81% | 1.22 | 2.23 | 1.23 | 1.56 |
| 89 | 14.78 | Li 72% | 1.44 | 0.94 | 2.39 | 1.59 |
| 90 | 15.25 | Li 65% | 0.84 | 1.33 | 1.62 | 1.26 |
| 91 | 15.75 | O 54% | 0.67 | 1.11 | 1.74 | 1.17 |
| 92 | 16.52 | O 84% | 1.01 | 0.79 | 1.39 | 1.06 |
| 93 | 16.56 | Li 54% | 0.82 | 0.78 | 1.88 | 1.16 |
| 94 | 16.84 | O 91% | 0.80 | 0.81 | 0.99 | 0.87 |
| 95 | 17.54 | O 58% | 0.91 | 0.45 | 2.20 | 1.19 |
| 96 | 17.83 | O 54% | 0.71 | 0.49 | 1.78 | 0.99 |

Over the whole mesh, with the branches numbered by frequency at each wave vector:

| Branch | Range (THz) | Mean γ | Its standard deviation | Heat capacity at 300 K (k) | Mostly |
| --- | --- | --- | --- | --- | --- |
| 1 | 0.37 to 2.26 | 1.47 | 0.57 | 0.994 | Th 67% |
| 2 | 0.42 to 2.37 | 1.31 | 0.56 | 0.993 | Th 67% |
| 3 | 0.70 to 2.41 | 1.33 | 0.45 | 0.992 | Th 69% |
| 4 | 1.24 to 2.51 | 1.46 | 0.53 | 0.990 | Th 67% |
| 5 | 1.54 to 2.58 | 1.76 | 0.64 | 0.988 | Th 67% |
| 6 | 2.37 to 2.71 | 1.77 | 0.49 | 0.986 | Th 58% |
| 7 | 2.53 to 2.88 | 1.74 | 0.49 | 0.985 | Sr 48% |
| 8 | 2.67 to 2.95 | 1.80 | 0.37 | 0.983 | Sr 48% |
| 9 | 2.76 to 3.11 | 1.64 | 0.37 | 0.982 | Th 50% |
| 10 | 2.93 to 3.23 | 1.61 | 0.39 | 0.980 | Th 51% |
| 11 | 3.02 to 3.34 | 1.53 | 0.38 | 0.979 | Th 54% |
| 12 | 3.16 to 3.43 | 1.58 | 0.33 | 0.977 | Th 52% |
| 13 | 3.30 to 3.58 | 1.39 | 0.41 | 0.975 | Th 50% |
| 14 | 3.41 to 3.68 | 1.50 | 0.34 | 0.974 | Th 47% |
| 15 | 3.51 to 3.94 | 1.37 | 0.26 | 0.971 | Th 55% |
| 16 | 3.79 to 4.10 | 1.46 | 0.29 | 0.968 | Sr 48% |
| 17 | 3.89 to 4.20 | 1.80 | 0.26 | 0.965 | Sr 62% |
| 18 | 4.05 to 4.44 | 1.73 | 0.27 | 0.962 | Sr 56% |
| 19 | 4.27 to 4.57 | 1.80 | 0.23 | 0.959 | Sr 71% |
| 20 | 4.36 to 4.94 | 1.88 | 0.38 | 0.955 | Sr 66% |
| 21 | 4.71 to 5.06 | 2.06 | 0.33 | 0.950 | Sr 66% |
| 22 | 4.88 to 5.26 | 2.32 | 0.22 | 0.947 | Sr 68% |
| 23 | 5.12 to 5.36 | 2.22 | 0.17 | 0.943 | Sr 68% |
| 24 | 5.15 to 5.55 | 2.10 | 0.22 | 0.940 | Sr 57% |
| 25 | 5.52 to 5.80 | 1.72 | 0.22 | 0.934 | O 70% |
| 26 | 5.70 to 6.21 | 1.67 | 0.30 | 0.929 | O 73% |
| 27 | 6.21 to 6.68 | 2.22 | 0.62 | 0.917 | O 74% |
| 28 | 6.28 to 6.77 | 2.13 | 0.72 | 0.913 | O 75% |
| 29 | 6.43 to 6.87 | 2.32 | 0.58 | 0.910 | O 77% |
| 30 | 6.52 to 7.05 | 2.15 | 0.44 | 0.906 | O 80% |
| 31 | 6.79 to 7.20 | 2.00 | 0.42 | 0.902 | O 81% |
| 32 | 6.89 to 7.37 | 1.95 | 0.36 | 0.898 | O 83% |
| 33 | 7.07 to 7.48 | 1.89 | 0.40 | 0.894 | O 84% |
| 34 | 7.18 to 7.64 | 1.74 | 0.42 | 0.890 | O 81% |
| 35 | 7.21 to 7.80 | 1.72 | 0.29 | 0.887 | O 80% |
| 36 | 7.33 to 7.95 | 1.69 | 0.32 | 0.883 | O 79% |
| 37 | 7.40 to 8.11 | 1.61 | 0.27 | 0.880 | O 78% |
| 38 | 7.57 to 8.25 | 1.57 | 0.25 | 0.876 | O 81% |
| 39 | 7.76 to 8.32 | 1.56 | 0.26 | 0.873 | O 81% |
| 40 | 7.90 to 8.45 | 1.53 | 0.26 | 0.869 | O 81% |
| 41 | 8.06 to 8.60 | 1.47 | 0.25 | 0.866 | O 80% |
| 42 | 8.15 to 8.63 | 1.32 | 0.25 | 0.862 | O 78% |
| 43 | 8.30 to 8.74 | 1.51 | 0.25 | 0.859 | O 77% |
| 44 | 8.39 to 8.86 | 1.54 | 0.27 | 0.856 | O 76% |
| 45 | 8.51 to 8.97 | 1.42 | 0.25 | 0.853 | O 74% |
| 46 | 8.57 to 9.11 | 1.44 | 0.23 | 0.850 | O 72% |
| 47 | 8.69 to 9.17 | 1.37 | 0.21 | 0.847 | O 73% |
| 48 | 8.79 to 9.30 | 1.35 | 0.21 | 0.843 | O 72% |
| 49 | 8.89 to 9.40 | 1.35 | 0.19 | 0.840 | O 72% |
| 50 | 9.01 to 9.51 | 1.31 | 0.18 | 0.836 | O 71% |
| 51 | 9.17 to 9.59 | 1.25 | 0.22 | 0.832 | O 70% |
| 52 | 9.25 to 9.65 | 1.24 | 0.24 | 0.828 | O 72% |
| 53 | 9.45 to 9.71 | 1.25 | 0.23 | 0.825 | O 72% |
| 54 | 9.55 to 9.83 | 1.34 | 0.24 | 0.822 | O 68% |
| 55 | 9.67 to 9.94 | 1.33 | 0.22 | 0.818 | O 70% |
| 56 | 9.76 to 10.11 | 1.31 | 0.20 | 0.814 | O 71% |
| 57 | 9.86 to 10.24 | 1.24 | 0.24 | 0.810 | O 67% |
| 58 | 10.01 to 10.30 | 1.25 | 0.23 | 0.806 | O 63% |
| 59 | 10.08 to 10.43 | 1.24 | 0.21 | 0.803 | O 63% |
| 60 | 10.23 to 10.55 | 1.25 | 0.24 | 0.799 | O 63% |
| 61 | 10.34 to 10.65 | 1.24 | 0.19 | 0.796 | O 61% |
| 62 | 10.40 to 10.76 | 1.18 | 0.19 | 0.792 | O 57% |
| 63 | 10.45 to 10.93 | 1.13 | 0.17 | 0.788 | O 61% |
| 64 | 10.54 to 11.03 | 1.10 | 0.17 | 0.783 | O 62% |
| 65 | 10.67 to 11.19 | 1.03 | 0.17 | 0.779 | O 61% |
| 66 | 10.97 to 11.33 | 0.96 | 0.15 | 0.773 | O 60% |
| 67 | 11.08 to 11.43 | 1.02 | 0.14 | 0.768 | O 62% |
| 68 | 11.21 to 11.57 | 0.96 | 0.15 | 0.763 | O 58% |
| 69 | 11.33 to 11.77 | 0.91 | 0.15 | 0.758 | O 58% |
| 70 | 11.46 to 11.89 | 0.90 | 0.16 | 0.752 | O 55% |
| 71 | 11.68 to 12.05 | 0.87 | 0.14 | 0.747 | O 54% |
| 72 | 11.82 to 12.17 | 0.88 | 0.11 | 0.742 | O 55% |
| 73 | 11.95 to 12.35 | 0.94 | 0.10 | 0.737 | O 52% |
| 74 | 12.06 to 12.49 | 0.92 | 0.10 | 0.732 | O 53% |
| 75 | 12.16 to 12.63 | 0.90 | 0.10 | 0.728 | O 57% |
| 76 | 12.30 to 12.82 | 0.83 | 0.12 | 0.723 | O 59% |
| 77 | 12.44 to 12.88 | 0.86 | 0.10 | 0.718 | O 62% |
| 78 | 12.59 to 13.00 | 0.90 | 0.11 | 0.713 | O 59% |
| 79 | 12.69 to 13.07 | 0.92 | 0.09 | 0.708 | O 57% |
| 80 | 12.89 to 13.25 | 0.90 | 0.11 | 0.703 | O 55% |
| 81 | 13.08 to 13.45 | 0.92 | 0.16 | 0.697 | O 55% |
| 82 | 13.21 to 13.66 | 0.89 | 0.15 | 0.691 | O 49% |
| 83 | 13.37 to 14.03 | 1.17 | 0.27 | 0.679 | Li 52% |
| 84 | 13.71 to 14.32 | 1.24 | 0.26 | 0.669 | Li 54% |
| 85 | 13.89 to 14.43 | 1.34 | 0.29 | 0.660 | Li 59% |
| 86 | 14.26 to 14.62 | 1.39 | 0.26 | 0.653 | Li 65% |
| 87 | 14.37 to 14.87 | 1.34 | 0.24 | 0.648 | Li 61% |
| 88 | 14.46 to 15.01 | 1.36 | 0.27 | 0.641 | Li 60% |
| 89 | 14.71 to 15.25 | 1.25 | 0.18 | 0.633 | Li 57% |
| 90 | 14.92 to 15.84 | 1.07 | 0.13 | 0.616 | O 58% |
| 91 | 15.64 to 16.34 | 1.06 | 0.13 | 0.598 | O 55% |
| 92 | 16.17 to 16.93 | 1.11 | 0.14 | 0.578 | O 50% |
| 93 | 16.49 to 17.31 | 0.97 | 0.10 | 0.565 | O 68% |
| 94 | 16.66 to 17.74 | 0.95 | 0.09 | 0.556 | O 68% |
| 95 | 17.04 to 18.15 | 1.01 | 0.12 | 0.537 | O 56% |
| 96 | 17.39 to 18.34 | 1.02 | 0.07 | 0.526 | O 57% |

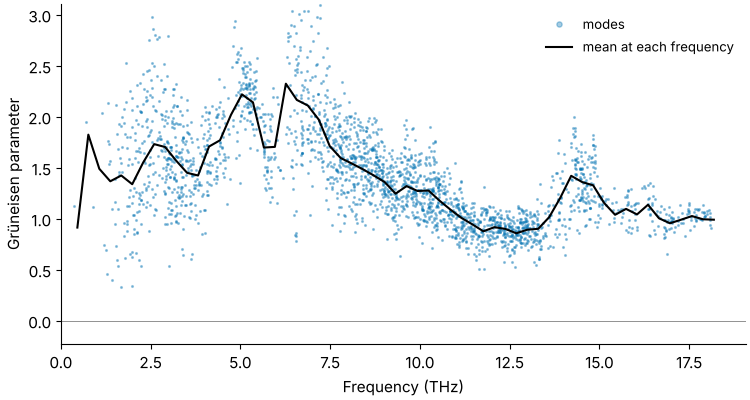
The volume Grüneisen parameters of 2,500 modes of S15 picked at random from the mesh, of which 12 lie outside the plot. A positive one softens as the crystal swells. Modes with a negative one hold 0.0% of the heat capacity at 300 K.

#### Expansion to first order

Warming at a fixed cell builds up a thermal pressure, positive in compression, whose slope with temperature is Σ c·γᵢ/V over the modes, where c is a mode's heat capacity. Letting the cell yield turns that into α = S·Σ c·γ/V. At 300 K, Cv = 2.4787 k per atom and V = 13.197 Å³ per atom, so Cv/V = 2.5932 MPa/K.

| Direction | γ, weighted by heat capacity | Thermal pressure's slope (MPa/K) | α (10⁻⁶/K) |
| --- | --- | --- | --- |
| xx | 1.394 | 3.614 | 17.59 |
| yy | 1.401 | 3.632 | 13.88 |
| zz | 1.524 | 3.952 | 11.69 |
| yz | −0.163 | −0.423 | −14.29 |
| xz | 0.040 | 0.104 | 6.18 |
| xy | 0.332 | 0.860 | 22.29 |

The first three add up to a volume coefficient of 43.2×10⁻⁶/K, and the shears are engineering strains. The tensor's principal values are −0.3, 16.0, 27.4×10⁻⁶/K. Zero-point motion alone swells the static cell by 0.97% in volume. The heat capacity at constant pressure adds T·V·α·C·α, which is 0.0534 k per atom at 300 K.

| T (K) | γ = αBV/Cv | α along a (10⁻⁶/K) | along b | along c | α volume | Volume over the static one (%) | Cp (J/(K mol of atoms)) |
| --- | --- | --- | --- | --- | --- | --- | --- |
| 30 | 1.684 | 1.56 | 0.60 | 0.80 | 2.83 | 0.972 | 1.175 |
| 40 | 1.729 | 2.88 | 1.16 | 1.40 | 5.24 | 0.976 | 2.122 |
| 50 | 1.756 | 4.22 | 1.90 | 2.01 | 7.85 | 0.983 | 3.130 |
| 75 | 1.746 | 7.32 | 4.37 | 3.47 | 14.55 | 1.011 | 5.841 |
| 100 | 1.685 | 9.86 | 7.16 | 4.80 | 20.81 | 1.055 | 8.672 |
| 125 | 1.625 | 11.86 | 9.75 | 5.95 | 26.16 | 1.114 | 11.325 |
| 150 | 1.578 | 13.40 | 11.93 | 6.91 | 30.51 | 1.185 | 13.630 |
| 200 | 1.518 | 15.50 | 15.12 | 8.33 | 36.72 | 1.355 | 17.129 |
| 250 | 1.485 | 16.78 | 17.15 | 9.27 | 40.64 | 1.549 | 19.467 |
| 300 | 1.465 | 17.59 | 18.46 | 9.89 | 43.17 | 1.759 | 21.052 |
| 350 | 1.452 | 18.13 | 19.35 | 10.32 | 44.87 | 1.979 | 22.167 |
| 400 | 1.444 | 18.50 | 19.96 | 10.62 | 46.06 | 2.206 | 22.983 |
| 450 | 1.438 | 18.77 | 20.40 | 10.84 | 46.91 | 2.439 | 23.603 |
| 500 | 1.434 | 18.96 | 20.73 | 11.00 | 47.54 | 2.675 | 24.092 |
| 600 | 1.428 | 19.23 | 21.17 | 11.22 | 48.39 | 3.155 | 24.821 |
| 700 | 1.425 | 19.39 | 21.45 | 11.36 | 48.92 | 3.642 | 25.356 |
| 800 | 1.422 | 19.50 | 21.63 | 11.45 | 49.27 | 4.133 | 25.780 |
| 900 | 1.421 | 19.57 | 21.76 | 11.52 | 49.52 | 4.627 | 26.139 |
| 1000 | 1.420 | 19.62 | 21.85 | 11.57 | 49.69 | 5.123 | 26.455 |

Under 30 K the mesh is too coarse for the few modes that count.

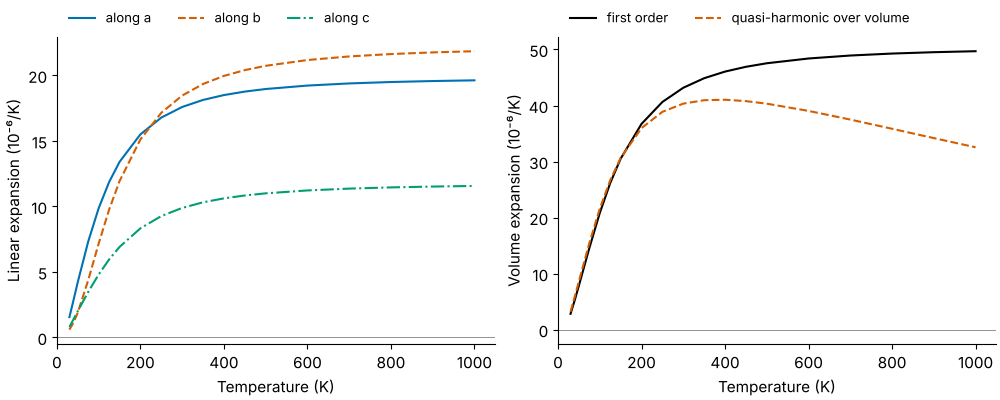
The coefficients of thermal expansion of S15, along the conventional cell's axes to first order (left) and of its volume (right). The quasi-harmonic curve ends where its least free energy leaves the volumes in the fit, or at 1,000 K.

#### The quasi-harmonic approximation over volume

At each of these volumes the cell's shape and the atoms were relaxed in the static potential, and the phonons were calculated again. Energies are in meV per atom, the static one being measured from the static minimum.

| Change (%) | Volume (Å³/atom) | Static energy | Static pressure (GPa) | Lowest mode (THz) | Mean (THz) | Phonons' free energy at 0 K | 300 K | 600 K | 900 K | In the fit |
| --- | --- | --- | --- | --- | --- | --- | --- | --- | --- | --- |
| −3.5 | 12.735 | 4.78 | 3.420 | 0.38 | 9.368 | 58.11 | 28.85 | −62.45 | −191.64 | no |
| −2.0 | 12.933 | 1.52 | 1.879 | 0.38 | 9.212 | 57.15 | 27.30 | −65.15 | −195.56 | no |
| −1.0 | 13.065 | 0.37 | 0.914 | 0.38 | 9.107 | 56.49 | 26.20 | −67.09 | −198.40 | yes |
| 0.0 | 13.197 | 0.00 | 0.000 | 0.37 | 8.994 | 55.79 | 24.97 | −69.29 | −201.62 | yes |
| 1.0 | 13.329 | 0.36 | −0.854 | 0.36 | 8.871 | 55.03 | 23.54 | −71.88 | −205.42 | yes |
| 2.0 | 13.461 | 1.39 | −1.654 | 0.36 | 8.754 | 54.31 | 22.13 | −74.44 | −209.18 | yes |
| 3.5 | 13.659 | 4.12 | −2.756 | 0.35 | 8.622 | 53.48 | 20.64 | −77.10 | −213.09 | yes |
| 5.0 | 13.857 | 8.16 | −3.771 | 0.34 | 8.487 | 52.65 | 19.09 | −79.91 | −217.22 | yes |
| 7.0 | 14.120 | 15.37 | −4.950 | 0.31 | 8.289 | 51.42 | 16.56 | −84.55 | −224.06 | no |
| 9.5 | 14.450 | 26.74 | −6.029 | 0.30 | 8.126 | 50.41 | 14.35 | −88.65 | −230.11 | no |

Modes that are imaginary or under 0.1 THz are left out of the sums, and take their entropy with them. So the fit uses the longest run of volumes round the static one in which a real lowest mode keeps a third of its frequency, the share that is left out changes by under 0.05%, the cell relaxed, and the results lie on smooth curves.

The static energy is fitted by a third-order Birch–Murnaghan curve, which gives the calculated pressures within 0.01 GPa, and the phonons' free energy by a parabola, which misses it at 300 K by at most 0.141 meV per atom. Their sum F is least at the equilibrium volume. There B = V·∂²F/∂V², α = (∂s/∂V)/B with s the entropy, and Cp = Cv + T·V·B·α².

| T (K) | Volume (Å³/atom) | B (GPa) | α volume (10⁻⁶/K) | The same to first order | Cp (J/(K mol of atoms)) |
| --- | --- | --- | --- | --- | --- |
| 0 | 13.3272 | 89.5 | 0.0 | 0.0 | 0.000 |
| 50 | 13.3292 | 89.5 | 8.6 | 7.9 | 3.251 |
| 75 | 13.3331 | 89.5 | 15.4 | 14.6 | 6.011 |
| 100 | 13.3395 | 89.6 | 21.6 | 20.8 | 8.871 |
| 125 | 13.3474 | 89.8 | 26.7 | 26.2 | 11.534 |
| 150 | 13.3571 | 89.9 | 30.6 | 30.5 | 13.835 |
| 200 | 13.3795 | 90.3 | 36.0 | 36.7 | 17.302 |
| 250 | 13.4046 | 90.7 | 38.9 | 40.6 | 19.592 |
| 300 | 13.4313 | 91.2 | 40.3 | 43.2 | 21.123 |
| 350 | 13.4586 | 91.8 | 40.9 | 44.9 | 22.180 |
| 400 | 13.4864 | 92.4 | 41.0 | 46.1 | 22.933 |
| 450 | 13.5139 | 93.1 | 40.8 | 46.9 | 23.489 |
| 500 | 13.5414 | 93.8 | 40.3 | 47.5 | 23.909 |
| 600 | 13.5952 | 95.3 | 39.0 | 48.4 | 24.492 |
| 700 | 13.6475 | 97.0 | 37.5 | 48.9 | 24.868 |
| 800 | 13.6976 | 98.9 | 35.8 | 49.3 | 25.123 |
| 900 | 13.7457 | 100.8 | 34.2 | 49.5 | 25.301 |
| 1000 | 13.7916 | 102.9 | 32.5 | 49.7 | 25.428 |

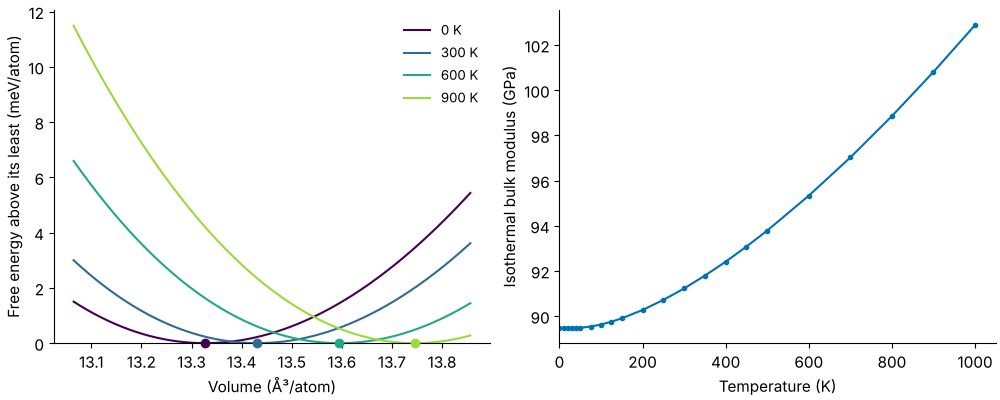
The fitted quasi-harmonic free energy of S15 against volume, each curve measured from its own lowest value, with a dot on each minimum that lies inside the range (left). The bulk modulus is the curvature at the minimum (right).

#### Error bars

The first-order calculation was repeated with a supercell of 192 atoms, a mesh of 8×8×4 and strains of ±1.0%. Its lowest mode is 0.27 THz. At 300 K the two runs give the following.

| Run | α along a (10⁻⁶/K) | along b | along c | α volume | γ = αBV/Cv | Static B (GPa) | Cp (J/(K mol of atoms)) | Entropy (J/(K mol of atoms)) |
| --- | --- | --- | --- | --- | --- | --- | --- | --- |
| Main | 17.59 | 18.46 | 9.89 | 43.17 | 1.46 | 88.00 | 21.05 | 21.82 |
| Repeated | 14.90 | 15.38 | 10.86 | 39.55 | 1.34 | 87.93 | 21.00 | 21.87 |

The fit over volume was repeated without an outer volume.

| Fit | B (GPa) | α volume (10⁻⁶/K) |
| --- | --- | --- |
| All volumes | 91.22 | 40.34 |
| Without the smallest | 95.40 | 39.94 |
| Without the largest | 91.76 | 40.00 |

| Value | Source | Arithmetic | Change |
| --- | --- | --- | --- |
| Volume expansion, first order (10⁻⁶/K) | supercell, mesh and strain | 39.55 − 43.17 | −3.62 |
| Volume expansion, first order (10⁻⁶/K) | the two theories | 40.34 − 43.17 | −2.83 |
| Volume expansion, quasi-harmonic over volume (10⁻⁶/K) | the two theories | 43.17 − 40.34 | 2.83 |
| Volume expansion, quasi-harmonic over volume (10⁻⁶/K) | the fit's range | 39.94 − 40.34 | −0.40 |
| Grüneisen parameter, αBV/Cv | supercell, mesh and strain | 1.34 − 1.46 | −0.12 |
| Grüneisen parameter, αBV/Cv | the two theories | −2.83 × 0.0339, which is BV/Cv in 10⁶ K | −0.10 |
| Cp (J/(K mol of atoms)) | supercell, mesh and strain | 21.00 − 21.05 | −0.05 |
| Cp (J/(K mol of atoms)) | the expansion's bar | 2 × 4.59/43.71 × 0.44, which is Cp − Cv; 43.71 is the sum of the principal expansions without their signs | 0.09 |
| Vibrational entropy (J/(K mol of atoms)) | supercell, mesh and strain | 21.87 − 21.82 | 0.05 |
| Static bulk modulus (GPa) | supercell, mesh and strain | 87.93 − 88.00 | −0.07 |
| Bulk modulus, quasi-harmonic over volume (GPa) | the fit's range | 95.40 − 91.22 | 4.18 |

A value's bar is the root of the sum of the squares of its changes, and at least one in the last place that is printed.

### The polymorph's values

| At 300 K | Value | Error bar | The bar covers |
| --- | --- | --- | --- |
| Volume expansion, first order (10⁻⁶/K) | 43.2 | ±4.6 | supercell, mesh and strain; the two theories |
| Volume expansion, quasi-harmonic over volume (10⁻⁶/K) | 40.3 | ±2.9 | the two theories; the fit's range |
| Grüneisen parameter, αBV/Cv | 1.46 | ±0.16 | supercell, mesh and strain; the two theories |
| Cp (J/(K mol of atoms)) | 21.05 | ±0.10 | supercell, mesh and strain; the expansion's bar |
| Vibrational entropy (J/(K mol of atoms)) | 21.82 | ±0.05 | supercell, mesh and strain |
| Static bulk modulus (GPa) | 88.0 | ±0.1 | supercell, mesh and strain |
| Bulk modulus, quasi-harmonic over volume (GPa) | 91.2 | ±4.2 | the fit's range |
| Cp (J/(g K)) | 0.424 | ±0.002 | supercell, mesh and strain; the expansion's bar |
| Debye temperature of the hot limit, from the mean square frequency (K) | 614 | not calculated | nothing |

The linear expansion of S15 at 300 K, to first order and in 10⁻⁶/K, is:

| Run | Along a | Along b | Along c | Least principal value | Middle | Greatest |
| --- | --- | --- | --- | --- | --- | --- |
| Main | 17.6 | 18.5 | 9.9 | −0.3 | 16.0 | 27.4 |
| Repeated with other settings | 14.9 | 15.4 | 10.9 | −2.3 | 17.0 | 24.8 |

As a test, six supercells were drawn from the harmonic phonons' own distribution of displacements, with zero-point motion. This is the rms force that the harmonic constants miss in them, as a share of the whole, at the first of 100, 300 and 600 K where it passes 40%. A large share need not shift an element's mean frequency much.

| T (K) | All atoms of S15 | Li | O | Sr | Th |
| --- | --- | --- | --- | --- | --- |
| 600 | 41% | 53% | 41% | 34% | 32% |

No bar covers anharmonicity beyond the quasi-harmonic level or the functional's error. As relaxed in the potential, S15 has only the symmetry P1 within the tolerance used, so tensors' entries that DFT's P-1 forbids, and small differences between its equal sites, shouldn't be trusted. This potential isn't exactly invariant under rotation, so that need not be a real distortion. In S15 41% of the rms force at 600 K isn't harmonic, so its values at that temperature and above are rough. No separate long-range electric term is added to the phonons, so the splitting of longitudinal from transverse optical modes is missing at Γ and rough near it. Values above room temperature assume that the phase survives.

The quasi-harmonic bulk modulus rises on warming here, which is suspect. The scan over volume keeps the shape of least static energy at each volume, and not that of least free energy. In another structure, where that was tested by freeing all six strains, it had left the expansion above 300 K too low. So the quasi-harmonic values are rough, most of all when hot.

## Thermal conductivity of the lattice of polymorph S15

The potential here is PET-OMat (pet-omat-s v1.0.0), an open one that learned PBE and covers these elements. It has no spin–orbit coupling, and no bar covers that. Th is given a mass of 232.04, and the heat and damage of radioactive decay are left out.

Phonons carry heat in two ways. Each mode travels as a particle until it is scattered, which gives κ = Σ c·v·v·τ/V from its heat capacity c, group velocity v and lifetime τ. Where branches lie closer together than their widths, heat also passes between them like a wave. That second part, the coherence, comes from the terms of the Green–Kubo formula that join two different branches at one wave vector, each weighted by a Lorentzian of their difference in frequency with the sum of their widths. It is negligible in simple crystals, but its share grows with temperature, and it can dominate in large or soft cells. Both need the modes' widths, and so the cubic part of the energy.

### Polymorph S15

The structure (32 atoms in the primitive cell) is at rest in the potential, and its harmonic constants come from a supercell of 416 atoms.

#### How anharmonic it is

Six supercells were drawn at each temperature from the harmonic phonons' own distribution of displacements, with zero-point motion and without modes under 0.3 THz. The measure is the rms of the force that the harmonic constants miss, over the rms of the whole force. Perturbation theory is taken here to be rough where that passes 0.4.

| T (K) | All atoms | Li | O | Sr | Th |
| --- | --- | --- | --- | --- | --- |
| 100 | 0.209 | 0.275 | 0.196 | 0.197 | 0.181 |
| 300 | 0.273 | 0.348 | 0.269 | 0.247 | 0.243 |
| 600 | 0.412 | 0.532 | 0.412 | 0.338 | 0.319 |

#### Third-order force constants

Each atom of the primitive cell was moved by ±0.03 Å along each axis, together with each atom within 5.46 Å of it, in a supercell of 192 atoms. That took 59,112 supercells. From the force F on a third atom, Φ = −[F(+,+) − F(+,−) − F(−,+) + F(−,−)]/(4h²), where h is the step. The constants were kept for the 39,962 ordered sets of three atoms, the first in the primitive cell, that all lie within that range of one another. They should not depend on the order of the three, and averaging over the orders changed them by 12.85%. They should also sum to zero over any one atom, since moving the whole crystal costs nothing. The cut-off breaks that rule slightly, and restoring it changed them by 3.85%.

#### Widths

A mode decays into two others, or merges with one, at a rate given by the golden rule, and its width is that rate over 2π. The sum runs over a mesh of 147 wave vectors, of which 74 are distinct, with tetrahedra for the conservation of energy. Natural isotopes add a width that doesn't depend on temperature. Widths here are full widths in THz, and a lifetime is τ = 1/(2π × width). These are the optical modes at Γ. The rule fails for a mode that is wider than its frequency, and overstates the isotopes' width in a flat branch. No separate long-range electric term is added to the phonons, so the splitting of longitudinal from transverse optical modes is missing at Γ and rough near it.

| Mode | THz | Width at 100 K | 300 K | 600 K | From isotopes | Lifetime at 300 K (ps) |
| --- | --- | --- | --- | --- | --- | --- |
| 4 | 1.62 | 0.0073 | 0.0364 | 0.0780 | 0.0000 | 4.38 |
| 5 | 1.67 | 0.0098 | 0.0619 | 0.1360 | 0.0000 | 2.57 |
| 6 | 2.36 | 0.0123 | 0.0659 | 0.1427 | 0.0001 | 2.41 |
| 7 | 2.53 | 0.0138 | 0.0917 | 0.2044 | 0.0001 | 1.73 |
| 8 | 2.90 | 0.0139 | 0.0905 | 0.2013 | 0.0003 | 1.75 |
| 9 | 2.99 | 0.0218 | 0.1069 | 0.2284 | 0.0003 | 1.48 |
| 10 | 3.02 | 0.0082 | 0.0609 | 0.1373 | 0.0000 | 2.61 |
| 11 | 3.12 | 0.0109 | 0.0665 | 0.1463 | 0.0000 | 2.39 |
| 12 | 3.27 | 0.0126 | 0.0784 | 0.1741 | 0.0000 | 2.03 |
| 13 | 3.37 | 0.0154 | 0.1107 | 0.2484 | 0.0001 | 1.44 |
| 14 | 3.50 | 0.0130 | 0.0707 | 0.1541 | 0.0005 | 2.24 |
| 15 | 3.96 | 0.0180 | 0.0960 | 0.2087 | 0.0001 | 1.66 |
| 16 | 4.03 | 0.0140 | 0.0780 | 0.1714 | 0.0002 | 2.04 |
| 17 | 4.09 | 0.0186 | 0.0877 | 0.1867 | 0.0022 | 1.77 |
| 18 | 4.31 | 0.0253 | 0.1254 | 0.2699 | 0.0003 | 1.27 |
| 19 | 4.47 | 0.0318 | 0.1449 | 0.3088 | 0.0026 | 1.08 |
| 20 | 4.98 | 0.0323 | 0.1313 | 0.2770 | 0.0010 | 1.20 |
| 21 | 5.00 | 0.0366 | 0.1443 | 0.3028 | 0.0012 | 1.09 |
| 22 | 5.08 | 0.0305 | 0.1272 | 0.2698 | 0.0012 | 1.24 |
| 23 | 5.23 | 0.0382 | 0.1376 | 0.2847 | 0.0036 | 1.13 |
| 24 | 5.39 | 0.0455 | 0.1844 | 0.3884 | 0.0019 | 0.854 |
| 25 | 5.56 | 0.0631 | 0.2779 | 0.5933 | 0.0002 | 0.572 |
| 26 | 5.81 | 0.0719 | 0.3202 | 0.6836 | 0.0010 | 0.496 |
| 27 | 6.20 | 0.0945 | 0.3934 | 0.8305 | 0.0000 | 0.405 |
| 28 | 6.31 | 0.0793 | 0.3331 | 0.7057 | 0.0004 | 0.477 |
| 29 | 6.48 | 0.0871 | 0.3815 | 0.8164 | 0.0010 | 0.416 |
| 30 | 6.65 | 0.0987 | 0.4012 | 0.8425 | 0.0060 | 0.391 |
| 31 | 6.92 | 0.1003 | 0.3913 | 0.8225 | 0.0016 | 0.405 |
| 32 | 6.96 | 0.0811 | 0.3322 | 0.7036 | 0.0004 | 0.478 |
| 33 | 7.05 | 0.0673 | 0.2898 | 0.6177 | 0.0010 | 0.547 |
| 34 | 7.25 | 0.0758 | 0.3224 | 0.6846 | 0.0008 | 0.492 |
| 35 | 7.34 | 0.0731 | 0.3138 | 0.6709 | 0.0010 | 0.506 |
| 36 | 7.39 | 0.0857 | 0.3496 | 0.7382 | 0.0035 | 0.451 |
| 37 | 7.58 | 0.0721 | 0.2996 | 0.6362 | 0.0011 | 0.529 |
| 38 | 7.75 | 0.0783 | 0.2994 | 0.6293 | 0.0017 | 0.528 |
| 39 | 7.77 | 0.0803 | 0.2968 | 0.6213 | 0.0011 | 0.534 |
| 40 | 7.83 | 0.0975 | 0.3587 | 0.7478 | 0.0069 | 0.435 |
| 41 | 8.09 | 0.1011 | 0.3612 | 0.7528 | 0.0061 | 0.433 |
| 42 | 8.35 | 0.0862 | 0.3196 | 0.6742 | 0.0028 | 0.494 |
| 43 | 8.44 | 0.0765 | 0.2972 | 0.6290 | 0.0075 | 0.522 |
| 44 | 8.53 | 0.0804 | 0.2894 | 0.6031 | 0.0081 | 0.535 |
| 45 | 8.56 | 0.0899 | 0.3485 | 0.7341 | 0.0199 | 0.432 |
| 46 | 8.67 | 0.0732 | 0.2968 | 0.6352 | 0.0049 | 0.527 |
| 47 | 8.72 | 0.1104 | 0.4126 | 0.8645 | 0.0045 | 0.382 |
| 48 | 8.80 | 0.0945 | 0.3405 | 0.7114 | 0.0299 | 0.430 |
| 49 | 8.92 | 0.1046 | 0.3650 | 0.7584 | 0.0049 | 0.430 |
| 50 | 9.04 | 0.1048 | 0.3487 | 0.7205 | 0.0024 | 0.453 |
| 51 | 9.17 | 0.0781 | 0.2934 | 0.6172 | 0.0105 | 0.524 |
| 52 | 9.39 | 0.1311 | 0.4635 | 0.9653 | 0.0190 | 0.330 |
| 53 | 9.51 | 0.1501 | 0.4866 | 0.9977 | 0.0086 | 0.321 |
| 54 | 9.54 | 0.1511 | 0.4879 | 0.9991 | 0.0154 | 0.316 |
| 55 | 9.65 | 0.1870 | 0.5429 | 1.0954 | 0.0287 | 0.278 |
| 56 | 9.75 | 0.1237 | 0.3793 | 0.7728 | 0.0098 | 0.409 |
| 57 | 9.94 | 0.1273 | 0.3683 | 0.7432 | 0.0056 | 0.426 |
| 58 | 10.04 | 0.1577 | 0.4861 | 0.9895 | 0.0121 | 0.319 |
| 59 | 10.15 | 0.1616 | 0.4423 | 0.8851 | 0.0096 | 0.352 |
| 60 | 10.31 | 0.1552 | 0.4361 | 0.8767 | 0.0112 | 0.356 |
| 61 | 10.41 | 0.1448 | 0.3990 | 0.7973 | 0.0411 | 0.362 |
| 62 | 10.46 | 0.1635 | 0.4423 | 0.8838 | 0.0116 | 0.351 |
| 63 | 10.64 | 0.1558 | 0.4199 | 0.8365 | 0.0183 | 0.363 |
| 64 | 10.74 | 0.1367 | 0.3784 | 0.7583 | 0.0400 | 0.380 |
| 65 | 10.76 | 0.1211 | 0.3470 | 0.7002 | 0.0184 | 0.436 |
| 66 | 11.10 | 0.1512 | 0.3988 | 0.7911 | 0.0141 | 0.385 |
| 67 | 11.15 | 0.2144 | 0.5465 | 1.0775 | 0.0165 | 0.283 |
| 68 | 11.20 | 0.2205 | 0.5630 | 1.1109 | 0.0213 | 0.272 |
| 69 | 11.26 | 0.1685 | 0.4172 | 0.8194 | 0.0138 | 0.369 |
| 70 | 11.53 | 0.1824 | 0.4414 | 0.8627 | 0.0282 | 0.339 |
| 71 | 11.92 | 0.1939 | 0.4522 | 0.8781 | 0.0201 | 0.337 |
| 72 | 12.00 | 0.1594 | 0.3840 | 0.7503 | 0.0356 | 0.379 |
| 73 | 12.17 | 0.2142 | 0.5134 | 1.0021 | 0.0721 | 0.272 |
| 74 | 12.41 | 0.1809 | 0.4252 | 0.8277 | 0.0419 | 0.341 |
| 75 | 12.59 | 0.2466 | 0.5685 | 1.1007 | 0.0351 | 0.264 |
| 76 | 12.75 | 0.1968 | 0.4522 | 0.8763 | 0.0259 | 0.333 |
| 77 | 12.76 | 0.1513 | 0.3445 | 0.6662 | 0.0208 | 0.436 |
| 78 | 12.95 | 0.2252 | 0.4962 | 0.9559 | 0.0692 | 0.281 |
| 79 | 13.03 | 0.2308 | 0.5064 | 0.9728 | 0.0370 | 0.293 |
| 80 | 13.13 | 0.1975 | 0.4417 | 0.8525 | 0.0359 | 0.333 |
| 81 | 13.15 | 0.1821 | 0.4075 | 0.7865 | 0.0344 | 0.360 |
| 82 | 13.27 | 0.2742 | 0.6061 | 1.1675 | 0.0679 | 0.236 |
| 83 | 13.50 | 0.2893 | 0.6170 | 1.1788 | 0.0069 | 0.255 |
| 84 | 13.80 | 0.2016 | 0.4349 | 0.8330 | 0.0101 | 0.358 |
| 85 | 13.84 | 0.2376 | 0.5010 | 0.9554 | 0.0569 | 0.285 |
| 86 | 14.25 | 0.3098 | 0.6467 | 1.2316 | 0.2701 | 0.174 |
| 87 | 14.54 | 0.2196 | 0.4566 | 0.8683 | 0.1720 | 0.253 |
| 88 | 14.66 | 0.2642 | 0.5536 | 1.0552 | 0.0904 | 0.247 |
| 89 | 14.78 | 0.2391 | 0.5217 | 1.0026 | 0.2759 | 0.200 |
| 90 | 15.25 | 0.2681 | 0.5518 | 1.0478 | 0.0374 | 0.270 |
| 91 | 15.75 | 0.3686 | 0.6966 | 1.2979 | 0.0283 | 0.220 |
| 92 | 16.52 | 0.5781 | 1.0097 | 1.8502 | 0.0176 | 0.155 |
| 93 | 16.56 | 0.2904 | 0.5292 | 0.9776 | 0.1112 | 0.249 |
| 94 | 16.84 | 0.5831 | 0.9885 | 1.7992 | 0.0091 | 0.160 |
| 95 | 17.54 | 0.4327 | 0.7790 | 1.4310 | 0.0412 | 0.194 |
| 96 | 17.83 | 0.3180 | 0.5376 | 0.9749 | 0.0809 | 0.257 |

Over the whole mesh at 300 K, with the branches numbered by frequency and the means weighted by heat capacity:

| Branch | Mean THz | Heat capacity (kJ/(m³ K)) | Mean speed (km/s) | Mean width (THz) | Particle conductivity (mW/(m K)) |
| --- | --- | --- | --- | --- | --- |
| 1 | 1.62 | 32.3 | 1.742 | 0.0389 | 256.9 |
| 2 | 1.79 | 32.2 | 1.700 | 0.0384 | 294.7 |
| 3 | 1.98 | 32.2 | 1.476 | 0.0454 | 191.1 |
| 4 | 2.17 | 32.4 | 1.270 | 0.0489 | 99.0 |
| 5 | 2.33 | 32.3 | 1.153 | 0.0559 | 126.2 |
| 6 | 2.55 | 32.2 | 0.542 | 0.0651 | 10.3 |
| 7 | 2.68 | 32.2 | 0.672 | 0.0724 | 15.8 |
| 8 | 2.83 | 32.1 | 0.527 | 0.0818 | 7.7 |
| 9 | 2.94 | 32.1 | 0.543 | 0.0777 | 9.4 |
| 10 | 3.06 | 32.1 | 0.636 | 0.0758 | 13.9 |
| 11 | 3.19 | 32.0 | 0.454 | 0.0767 | 6.9 |
| 12 | 3.32 | 31.9 | 0.520 | 0.0809 | 7.7 |
| 13 | 3.44 | 31.9 | 0.428 | 0.0865 | 5.1 |
| 14 | 3.54 | 31.8 | 0.442 | 0.0837 | 5.0 |
| 15 | 3.72 | 31.7 | 0.567 | 0.0824 | 8.8 |
| 16 | 3.94 | 31.6 | 0.486 | 0.0914 | 5.0 |
| 17 | 4.07 | 31.6 | 0.369 | 0.1065 | 3.1 |
| 18 | 4.27 | 31.4 | 0.551 | 0.1130 | 6.1 |
| 19 | 4.45 | 31.3 | 0.462 | 0.1284 | 3.5 |
| 20 | 4.63 | 31.2 | 0.605 | 0.1286 | 5.7 |
| 21 | 4.90 | 31.1 | 0.583 | 0.1421 | 4.7 |
| 22 | 5.07 | 31.0 | 0.567 | 0.1478 | 4.3 |
| 23 | 5.24 | 30.8 | 0.475 | 0.1467 | 3.0 |
| 24 | 5.39 | 30.7 | 0.492 | 0.1588 | 2.9 |
| 25 | 5.66 | 30.5 | 0.387 | 0.2780 | 1.0 |
| 26 | 5.88 | 30.4 | 0.544 | 0.2886 | 2.0 |
| 27 | 6.41 | 30.0 | 0.535 | 0.3693 | 1.5 |
| 28 | 6.57 | 29.8 | 0.713 | 0.3525 | 2.9 |
| 29 | 6.69 | 29.7 | 0.699 | 0.3612 | 2.9 |
| 30 | 6.85 | 29.6 | 0.731 | 0.3465 | 3.5 |
| 31 | 7.01 | 29.5 | 0.673 | 0.3528 | 2.5 |
| 32 | 7.15 | 29.4 | 0.700 | 0.3420 | 2.9 |
| 33 | 7.29 | 29.2 | 0.690 | 0.3431 | 3.0 |
| 34 | 7.42 | 29.1 | 0.737 | 0.3277 | 3.3 |
| 35 | 7.55 | 29.0 | 0.697 | 0.3295 | 2.6 |
| 36 | 7.68 | 28.9 | 0.730 | 0.3338 | 3.1 |
| 37 | 7.80 | 28.8 | 0.828 | 0.3396 | 4.2 |
| 38 | 7.93 | 28.6 | 0.956 | 0.3254 | 5.6 |
| 39 | 8.03 | 28.5 | 0.734 | 0.3304 | 2.9 |
| 40 | 8.16 | 28.4 | 0.837 | 0.3355 | 4.0 |
| 41 | 8.28 | 28.3 | 0.762 | 0.3342 | 3.5 |
| 42 | 8.39 | 28.2 | 0.691 | 0.3270 | 2.8 |
| 43 | 8.48 | 28.1 | 0.661 | 0.3413 | 2.6 |
| 44 | 8.59 | 28.0 | 0.695 | 0.3664 | 2.6 |
| 45 | 8.70 | 27.9 | 0.731 | 0.3517 | 2.7 |
| 46 | 8.81 | 27.8 | 0.650 | 0.3628 | 2.2 |
| 47 | 8.92 | 27.7 | 0.648 | 0.3649 | 2.1 |
| 48 | 9.02 | 27.6 | 0.889 | 0.3678 | 4.1 |
| 49 | 9.13 | 27.4 | 0.724 | 0.3720 | 2.7 |
| 50 | 9.25 | 27.3 | 0.767 | 0.3832 | 2.9 |
| 51 | 9.38 | 27.2 | 0.650 | 0.4059 | 1.9 |
| 52 | 9.48 | 27.1 | 0.557 | 0.4229 | 1.3 |
| 53 | 9.59 | 27.0 | 0.488 | 0.4327 | 1.0 |
| 54 | 9.69 | 26.9 | 0.518 | 0.4425 | 1.0 |
| 55 | 9.80 | 26.7 | 0.527 | 0.4456 | 1.1 |
| 56 | 9.92 | 26.6 | 0.497 | 0.4408 | 1.0 |
| 57 | 10.06 | 26.5 | 0.641 | 0.4645 | 1.5 |
| 58 | 10.16 | 26.4 | 0.584 | 0.4734 | 1.4 |
| 59 | 10.25 | 26.3 | 0.560 | 0.4574 | 1.1 |
| 60 | 10.37 | 26.1 | 0.535 | 0.4674 | 1.1 |
| 61 | 10.47 | 26.0 | 0.562 | 0.4545 | 1.3 |
| 62 | 10.59 | 25.9 | 0.630 | 0.4441 | 1.6 |
| 63 | 10.69 | 25.8 | 0.816 | 0.4436 | 2.5 |
| 64 | 10.83 | 25.6 | 0.713 | 0.4359 | 2.0 |
| 65 | 10.96 | 25.5 | 0.699 | 0.4253 | 2.0 |
| 66 | 11.13 | 25.3 | 0.696 | 0.4589 | 1.7 |
| 67 | 11.25 | 25.1 | 0.675 | 0.4819 | 1.6 |
| 68 | 11.41 | 24.9 | 0.623 | 0.4924 | 1.4 |
| 69 | 11.56 | 24.8 | 0.796 | 0.4788 | 2.1 |
| 70 | 11.72 | 24.6 | 0.743 | 0.4808 | 2.0 |
| 71 | 11.87 | 24.4 | 0.666 | 0.4950 | 1.4 |
| 72 | 12.00 | 24.3 | 0.681 | 0.4839 | 1.6 |
| 73 | 12.13 | 24.1 | 0.640 | 0.4861 | 1.4 |
| 74 | 12.29 | 23.9 | 0.604 | 0.4751 | 1.2 |
| 75 | 12.41 | 23.8 | 0.692 | 0.4593 | 1.6 |
| 76 | 12.54 | 23.6 | 0.670 | 0.4729 | 1.4 |
| 77 | 12.67 | 23.5 | 0.686 | 0.4701 | 1.4 |
| 78 | 12.82 | 23.3 | 0.610 | 0.4690 | 1.2 |
| 79 | 12.94 | 23.1 | 0.615 | 0.4883 | 1.2 |
| 80 | 13.08 | 23.0 | 0.622 | 0.5362 | 1.0 |
| 81 | 13.24 | 22.8 | 0.652 | 0.5171 | 1.2 |
| 82 | 13.41 | 22.6 | 0.668 | 0.5247 | 1.2 |
| 83 | 13.73 | 22.2 | 0.946 | 0.5811 | 2.4 |
| 84 | 13.99 | 21.9 | 0.957 | 0.5917 | 2.4 |
| 85 | 14.23 | 21.6 | 0.704 | 0.7343 | 1.1 |
| 86 | 14.43 | 21.4 | 0.586 | 0.8149 | 0.6 |
| 87 | 14.57 | 21.2 | 0.645 | 0.7460 | 1.0 |
| 88 | 14.77 | 20.9 | 0.683 | 0.6948 | 1.0 |
| 89 | 14.99 | 20.7 | 0.729 | 0.6736 | 1.1 |
| 90 | 15.43 | 20.1 | 1.461 | 0.6569 | 5.0 |
| 91 | 15.93 | 19.5 | 0.980 | 0.6810 | 2.2 |
| 92 | 16.47 | 18.9 | 1.107 | 0.6915 | 2.5 |
| 93 | 16.82 | 18.5 | 1.062 | 0.9088 | 1.6 |
| 94 | 17.08 | 18.2 | 1.354 | 0.8623 | 2.6 |
| 95 | 17.58 | 17.6 | 1.560 | 0.7774 | 3.8 |
| 96 | 17.90 | 17.2 | 1.359 | 0.7855 | 2.6 |

The heat capacity comes to 2.59 MJ/(m³ K), and the last column to 1.25 W/(m K). The mean mode moves at 0.72 km/s and has a width of 0.35 THz, against a mean spacing between branches of 18.34/96 = 0.19 THz. Weighted by the particle conductivity, the median speed is 2.40 km/s, the median lifetime 5.1 ps and the median mean free path 12 nm.

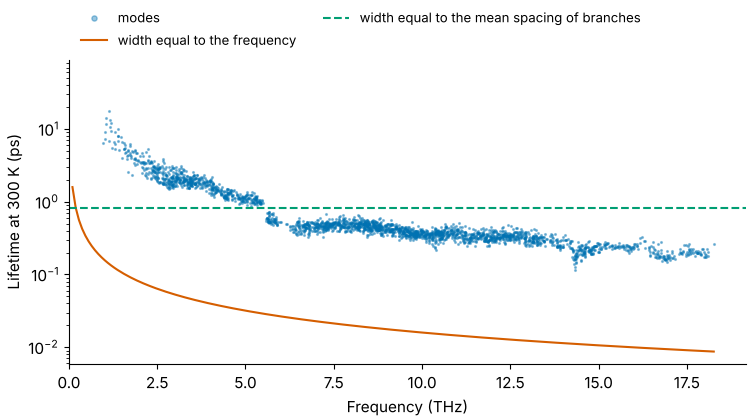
The lifetimes at 300 K of 2,500 modes of S15, picked at random from the mesh's distinct wave vectors. Modes below the dashed line overlap their neighbours, as do some above it where branches crowd. Below the solid line a mode would hardly oscillate, and none of those drawn lies there.

#### The conductivity

Conductivities are in W/(m K). x, y and z are the Cartesian axes in which the conventional cell's unit vectors are a = (1.000, 0.000, 0.000), b = (0.203, 0.979, 0.000), c = (0.031, 0.153, 0.988).

| T (K) | xx | yy | zz | yz | xz | xy | Mean as particles | Mean between branches | Mean in total | Width ÷ frequency, capped at 100%, mean by heat capacity |
| --- | --- | --- | --- | --- | --- | --- | --- | --- | --- | --- |
| 50 | 32.103 | 29.258 | 18.556 | 0.696 | −1.491 | 0.984 | 26.624 | 0.015 | 26.639 | 0.1% |
| 100 | 7.603 | 6.929 | 4.323 | 0.096 | −0.240 | −0.057 | 6.130 | 0.154 | 6.285 | 0.8% |
| 150 | 4.120 | 3.680 | 2.385 | 0.033 | −0.090 | −0.124 | 3.061 | 0.333 | 3.395 | 1.6% |
| 200 | 3.022 | 2.678 | 1.824 | 0.014 | −0.048 | −0.139 | 2.039 | 0.469 | 2.508 | 2.3% |
| 300 | 2.207 | 1.964 | 1.448 | 0.001 | −0.022 | −0.145 | 1.249 | 0.624 | 1.873 | 3.7% |
| 400 | 1.859 | 1.673 | 1.298 | −0.004 | −0.013 | −0.143 | 0.912 | 0.698 | 1.610 | 5.0% |
| 500 | 1.658 | 1.506 | 1.210 | −0.006 | −0.009 | −0.139 | 0.722 | 0.736 | 1.458 | 6.3% |
| 600 | 1.522 | 1.396 | 1.149 | −0.006 | −0.006 | −0.134 | 0.598 | 0.758 | 1.356 | 7.6% |
| 750 | 1.384 | 1.283 | 1.083 | −0.006 | −0.004 | −0.128 | 0.476 | 0.774 | 1.250 | 9.6% |
| 900 | 1.288 | 1.204 | 1.035 | −0.006 | −0.003 | −0.122 | 0.396 | 0.780 | 1.176 | 11.5% |

At 300 K the principal values are 1.45, 1.90 and 2.27, and the terms between branches give 33% of the mean. From 300 to 600 K the mean goes as T to the power −0.47, where particles with a classical heat capacity would give −1. The value at 50 K hangs on few modes, and is the least sure.

With the heat capacity C, the mean conductivity gives the diffusivity κ/C, which sets how fast a change of temperature spreads, and the effusivity √(κC), which sets how much heat a surface takes up.

| T (K) | κ (W/(m K)) | C (MJ/(m³ K)) | Diffusivity (mm²/s) | Effusivity (W √s/(m² K)) |
| --- | --- | --- | --- | --- |
| 100 | 6.28 | 1.09 | 5.79 | 2610 |
| 300 | 1.87 | 2.59 | 0.722 | 2200 |
| 600 | 1.36 | 2.98 | 0.455 | 2010 |

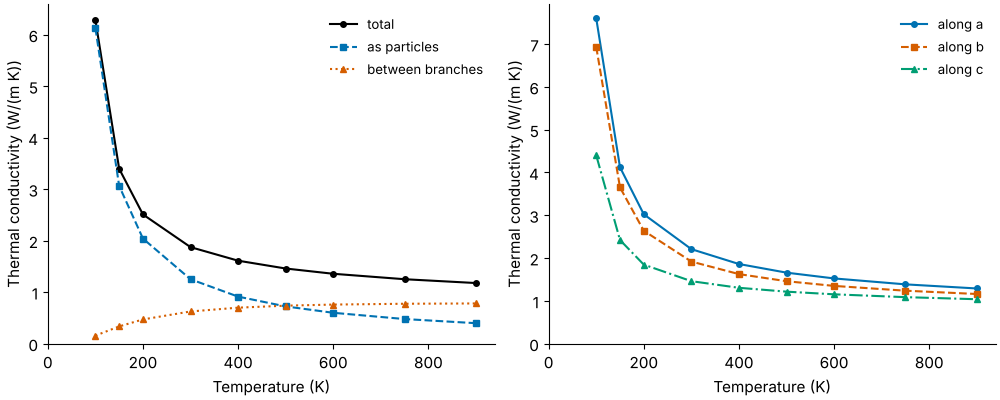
The lattice's thermal conductivity of S15, from the first run (on a mesh, with Lorentzian lines), as the mean over directions with its two parts (left), and in total along the conventional cell's axes (right).

#### Which phonons carry it

| Frequency (THz) | Particle conductivity at 300 K (mW/(m K)) |
| --- | --- |
| 0.00 to 0.91 | 130.9 |
| 0.91 to 1.83 | 582.9 |
| 1.83 to 2.74 | 278.0 |
| 2.74 to 3.65 | 60.5 |
| 3.65 to 4.57 | 25.4 |
| 4.57 to 5.48 | 19.0 |
| 5.48 to 6.39 | 3.7 |
| 6.39 to 7.31 | 18.7 |
| 7.31 to 8.22 | 25.0 |
| 8.22 to 9.13 | 22.3 |
| 9.13 to 10.05 | 14.4 |
| 10.05 to 10.96 | 12.8 |
| 10.96 to 11.87 | 10.6 |
| 11.87 to 12.79 | 9.5 |
| 12.79 to 13.70 | 6.8 |
| 13.70 to 14.61 | 6.1 |
| 14.61 to 15.53 | 5.2 |
| 15.53 to 16.44 | 4.7 |
| 16.44 to 17.35 | 6.5 |
| 17.35 to 18.27 | 6.2 |

| Mean free path up to (nm) | Share of the particle conductivity |
| --- | --- |
| 0.24 | 2.0% |
| 0.48 | 8.2% |
| 0.96 | 14.1% |
| 1.9 | 19.6% |
| 3.9 | 24.3% |
| 7.7 | 34.3% |
| 15 | 58.5% |
| 31 | 77.2% |
| 62 | 98.0% |

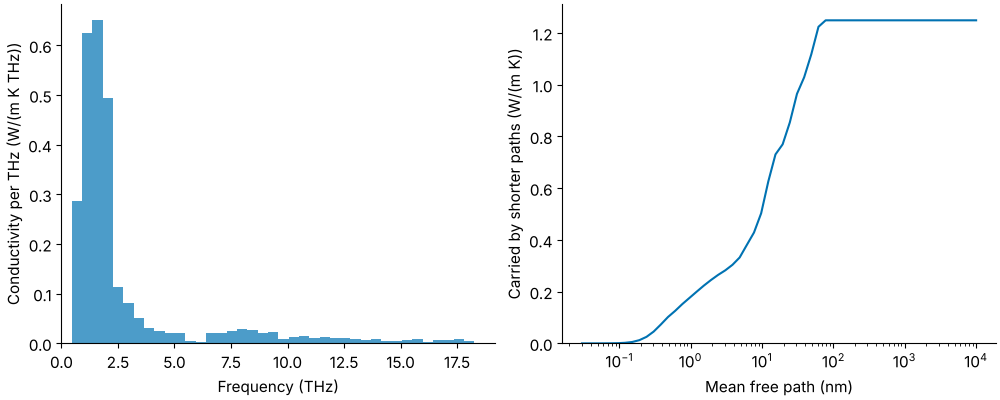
Which phonons of S15 carry the particle part of the conductivity at 300 K, by frequency (left) and accumulated over mean free path (right). Half of it comes from under 1.7 THz, and half from paths shorter than 12 nm.

Walls a distance L apart add a rate of about v/L to each mode. This is the mean conductivity with them, taking the terms between branches as unchanged, beside that of an isotopically pure crystal.

| T (K) | Large crystal | L = 10 nm | L = 30 nm | L = 100 nm | L = 1,000 nm | No isotopes |
| --- | --- | --- | --- | --- | --- | --- |
| 100 | 6.28 | 1.16 | 2.07 | 3.46 | 5.66 | 6.30 |
| 300 | 1.87 | 1.24 | 1.48 | 1.69 | 1.85 | 1.88 |
| 600 | 1.36 | 1.14 | 1.24 | 1.31 | 1.35 | 1.36 |

#### Convergence

At 300 K, as means over directions in W/(m K):

| Run | Wave vectors | Range of the constants (Å) | As particles | Between branches | Total |
| --- | --- | --- | --- | --- | --- |
| Main | 147 | 5.46 | 1.249 | 0.624 | 1.873 |
| Coarser mesh | 72 | 5.46 | 1.082 | 0.635 | 1.718 |
| Coarser mesh and shorter range | 72 | 4.48 | 1.140 | 0.634 | 1.774 |

The runs' differences give an error bar on the mean at 300 K. Where the finer mesh gives more, what a mesh misses is taken to go as its spacing.

| Source | Arithmetic | Change (W/(m K)) |
| --- | --- | --- |
| Mesh, carried on to an endless one | (1.873 − 1.718)/(∛(147/72) − 1) | 0.577 |
| Range of the constants | 1.774 − 1.718 | 0.056 |

The root of the sum of their squares is 0.580 W/(m K).

A finite mesh misses the longest sound waves, and relaxation times treat collisions that keep the crystal momentum as if they resisted the flow. Both tend to make the value too low, and leaving out four-phonon scattering and defects makes it too high.

### The polymorph's values

At 300 K the mean is 1.9 ± 0.6 W/(m K). That bar is the mean's alone, and covers the mesh and the range of the third-order constants, but those constants weren't tested against DFT for S15. It doesn't cover the harmonic supercell's size, four-phonon scattering, the shift of frequencies with temperature or defects, which may matter more.

At 300 K S15 conducts 2.21, 1.92 and 1.46 W/(m K) along its conventional axes a, b and c. Half of its particle part comes from mean free paths under 12 nm, and grains of 30 nm would bring the mean down to 1.48 W/(m K).

As relaxed in the potential, S15 has only the symmetry P1 within the tolerance used, so tensors' entries that DFT's P-1 forbids, and small differences between its equal sites, shouldn't be trusted. This potential isn't exactly invariant under rotation, so that need not be a real distortion. In S15 41% of the rms force at 600 K isn't harmonic, so its values at that temperature and above are rough. No separate long-range electric term is added to the phonons, so the splitting of longitudinal from transverse optical modes is missing at Γ and rough near it. The values are for a perfect crystal, and assume that the phase survives at each temperature.



## Powder patterns and thermal motion of polymorph S15

DFT here is VASP in r²SCAN+rVV10.

The potential here is PET-OMat (pet-omat-s v1.0.0), an open one that learned PBE and covers these elements. It has no spin–orbit coupling, and no bar covers that. Th is given a mass of 232.04, and the heat and damage of radioactive decay are left out.

A powder pattern is how a laboratory would recognise the phase. The lines' places follow from the cell by Bragg's law, λ = 2d sin θ, and their strengths from the structure factor F = Σ f·exp(−2π² g·U·g)·exp(2πi g·r), summed over the atoms. Here g is the reciprocal vector of length 1/d, r an atom's place, U its tensor of mean square displacements, and f its scattering strength. For X-rays f starts at the atomic number and falls with sin θ/λ, and for neutrons it's a fixed length, which doesn't grow with the atomic number. Both come from standard tables for neutral, natural atoms. The wavelength is set to λ = 1.5406 Å (copper Kα₁) throughout.

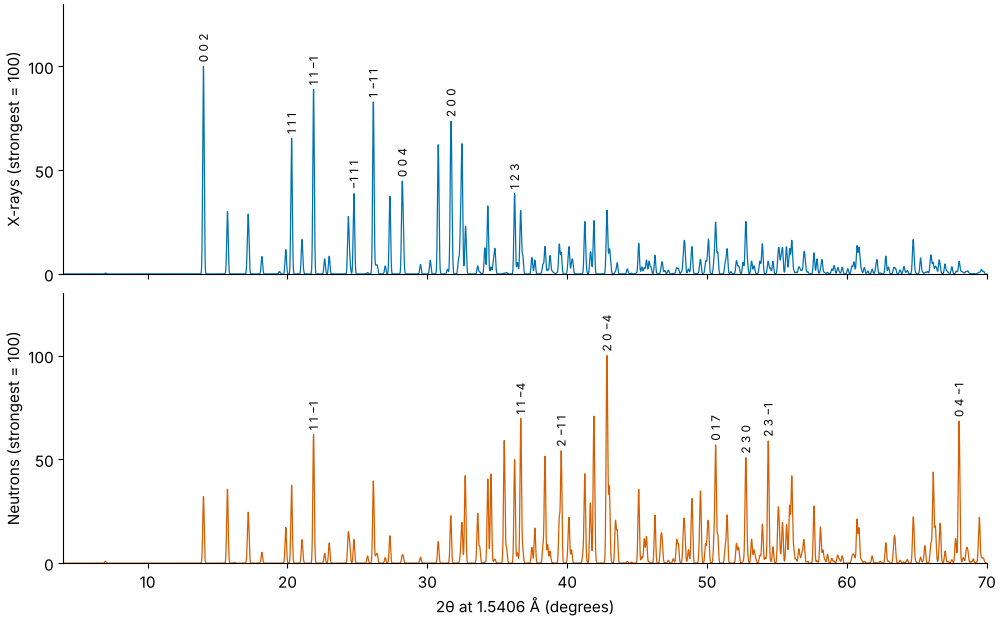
The calculated powder pattern of S15, for X-rays (top) and neutrons (bottom). Lines are given a full width of 0.12°, and some strong peaks are labelled, in the conventional cell of S15, by the reflection that adds the most at their top.

### Polymorph S15

DFT's static cell, in P-1, has a = 5.727, b = 5.777 and c = 12.749 Å, with α = 80.8°, β = 88.6° and γ = 78.8°. The thermal strain comes from PET-OMat's phonons in twelve strained cells. To first order it is the elastic compliance times Σ E·γ/V, where E is a mode's energy with its zero-point part, γ its Grüneisen tensor and V the volume. At 300 K that gives 0.67%, 0.79% and 0.42% along a, b and c. The cell then has a = 5.765, b = 5.822 and c = 12.802 Å, with α = 81.1°, β = 88.4° and γ = 78.3°, which is 1.8% larger in volume. The fractional coordinates are left as DFT's.

#### Thermal motion

An atom of mass m has U = Σ E·e·e*/(m·ω²), averaged over the mesh's wave vectors and summed over the branches, where E is a mode's energy with its zero-point part and e the atom's part of its eigenvector. These come from PET-OMat's harmonic phonons, on a mesh of 10×10×4. A finite mesh misses a little of the longest waves' motion. At 300 K the distinct sites have the following, in Å², with B = 8π²U for the mean.

| Element and Wyckoff letter | x | y | z | Least U | Middle | Greatest | Mean U | B |
| --- | --- | --- | --- | --- | --- | --- | --- | --- |
| Li i | 0.5754 | 0.4556 | 0.3143 | 0.0091 | 0.0120 | 0.0156 | 0.0122 | 0.97 |
| Li i | 0.7097 | 0.2200 | 0.8411 | 0.0116 | 0.0155 | 0.0181 | 0.0151 | 1.19 |
| Li i | 0.1889 | 0.3547 | 0.4266 | 0.0082 | 0.0102 | 0.0147 | 0.0110 | 0.87 |
| Li i | 0.6980 | 0.2859 | 0.0936 | 0.0090 | 0.0117 | 0.0142 | 0.0116 | 0.92 |
| O i | 0.3035 | 0.4130 | 0.5579 | 0.0060 | 0.0066 | 0.0086 | 0.0071 | 0.56 |
| O i | 0.4884 | 0.0432 | 0.1125 | 0.0067 | 0.0086 | 0.0097 | 0.0083 | 0.66 |
| O i | 0.7961 | 0.4383 | 0.9487 | 0.0070 | 0.0073 | 0.0090 | 0.0078 | 0.62 |
| O i | 0.9913 | 0.1222 | 0.3964 | 0.0060 | 0.0065 | 0.0086 | 0.0070 | 0.55 |
| O i | 0.2321 | 0.6430 | 0.3171 | 0.0064 | 0.0074 | 0.0097 | 0.0078 | 0.62 |
| O i | 0.2605 | 0.4741 | 0.8156 | 0.0055 | 0.0085 | 0.0122 | 0.0087 | 0.69 |
| O i | 0.9930 | 0.0290 | 0.1161 | 0.0067 | 0.0069 | 0.0073 | 0.0070 | 0.55 |
| O i | 0.4805 | 0.1325 | 0.3845 | 0.0064 | 0.0069 | 0.0078 | 0.0070 | 0.56 |
| Sr i | 0.1690 | 0.2926 | 0.2257 | 0.0050 | 0.0065 | 0.0092 | 0.0069 | 0.55 |
| Sr i | 0.2072 | 0.1219 | 0.7118 | 0.0047 | 0.0069 | 0.0083 | 0.0066 | 0.52 |
| Th i | 0.2968 | 0.8069 | 0.4691 | 0.0035 | 0.0043 | 0.0044 | 0.0041 | 0.32 |
| Th i | 0.2045 | 0.2197 | 0.9690 | 0.0039 | 0.0041 | 0.0051 | 0.0044 | 0.35 |

| T (K) | Mean U of Li | Mean U of O | Mean U of Sr | Mean U of Th |
| --- | --- | --- | --- | --- |
| 0 | 0.0069 | 0.0036 | 0.0016 | 0.0008 |
| 100 | 0.0076 | 0.0042 | 0.0026 | 0.0016 |
| 200 | 0.0097 | 0.0057 | 0.0046 | 0.0029 |
| 300 | 0.0125 | 0.0076 | 0.0068 | 0.0042 |
| 400 | 0.0156 | 0.0097 | 0.0089 | 0.0056 |
| 600 | 0.0223 | 0.0140 | 0.0133 | 0.0084 |
| 900 | 0.0326 | 0.0207 | 0.0199 | 0.0126 |

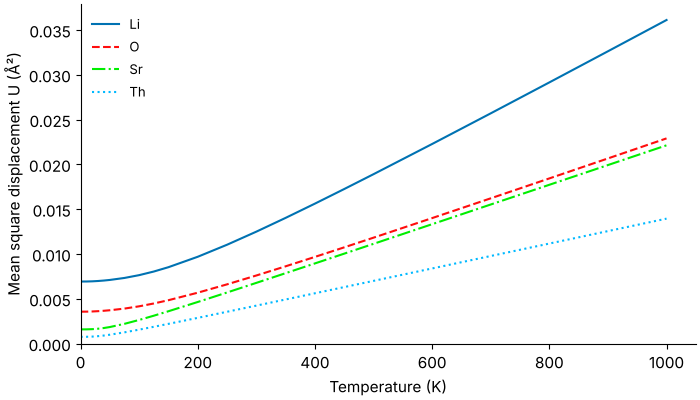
The harmonic mean square displacement along one direction in S15, averaged over directions and over each element's atoms. What remains at 0 K is zero-point motion.

#### The strongest X-ray line, worked through

For 0 0 2, d = 6.3239 Å, so 2θ = 13.99° and sin θ/λ = 0.0791 per Å. Each element's sum is over its atoms in the calculated cell of 32, and holds their phases and thermal factors.

| Element | f (electrons) | Sum, real part | Imaginary part |
| --- | --- | --- | --- |
| Li | 2.41 | −0.228 | 0.000 |
| O | 7.51 | 1.705 | 0.000 |
| Sr | 35.48 | −3.672 | 0.000 |
| Th | 85.78 | 3.693 | 0.000 |

Adding f times each sum gives |F| = 198.8 electrons. The line's strength is |F|² times the number of equivalent reflections, 2, times the Lorentz and polarisation factor (1 + cos²2θ)/(sin²θ·cos θ) = 131.8. Neutrons have the same form without the factor 1 + cos²2θ.

#### Lines

From 2θ = 3.1° to 70°, 278 distinct reflections reach 1% of the strongest for X-rays or for neutrons. These are the 150 strongest. Reflections that overlap are listed apart.

| h k l | d (Å) | 2θ (°) | Equivalents | X-ray F (electrons) | X-ray strength (strongest = 100) | Neutron F (fm) | Neutron strength (strongest = 100) |
| --- | --- | --- | --- | --- | --- | --- | --- |
| 0 0 2 | 6.3239 | 13.99 | 2 | 198.8 | 100.0 | 22.6 | 43.4 |
| 1 0 0 | 5.6449 | 15.69 | 2 | 46.3 | 4.3 | 14.6 | 14.4 |
| 0 1 0 | 5.6344 | 15.72 | 2 | 114.9 | 26.4 | 22.9 | 35.4 |
| 1 0 −1 | 5.1627 | 17.16 | 2 | 95.8 | 15.3 | 16.4 | 15.3 |
| 1 0 1 | 5.1469 | 17.21 | 2 | 102.9 | 17.6 | 20.0 | 22.5 |
| 0 1 −1 | 4.8781 | 18.17 | 2 | 75.3 | 8.4 | 11.8 | 7.1 |
| 1 1 0 | 4.4627 | 19.88 | 2 | 97.5 | 11.7 | 23.4 | 23.3 |
| 1 1 1 | 4.3724 | 20.29 | 2 | 235.3 | 65.4 | 35.3 | 50.8 |
| 1 0 −2 | 4.2199 | 21.04 | 2 | 121.5 | 16.2 | 19.5 | 14.5 |
| 1 1 −1 | 4.0615 | 21.87 | 2 | 296.3 | 88.8 | 48.7 | 83.9 |
| 0 1 −2 | 3.9208 | 22.66 | 2 | 87.8 | 7.2 | 13.9 | 6.4 |
| 1 1 2 | 3.8661 | 22.99 | 2 | 96.8 | 8.5 | 20.3 | 13.2 |
| 0 1 3 | 3.6528 | 24.35 | 2 | 181.1 | 26.5 | 25.4 | 18.5 |
| 1 −1 0 | 3.6381 | 24.45 | 2 | 94.3 | 7.1 | 20.2 | 11.6 |
| −1 1 1 | 3.5941 | 24.75 | 2 | 222.7 | 38.7 | 23.6 | 15.5 |
| 1 −1 1 | 3.4062 | 26.14 | 2 | 344.9 | 82.8 | 46.2 | 53.5 |
| 1 1 3 | 3.2616 | 27.32 | 2 | 242.9 | 37.4 | 27.9 | 17.9 |
| 0 0 4 | 3.1619 | 28.20 | 2 | 259.1 | 39.8 | 14.0 | 4.3 |
| 0 1 −3 | 3.1532 | 28.28 | 2 | 156.4 | 14.4 | 12.4 | 3.3 |
| 0 1 4 | 2.9562 | 30.21 | 2 | 113.1 | 6.5 | 1.0 | 0.0 |
| −1 1 3 | 2.9031 | 30.77 | 2 | 325.9 | 52.2 | 26.0 | 12.4 |
| 1 1 −3 | 2.8995 | 30.81 | 2 | 161.5 | 12.8 | 10.5 | 2.0 |
| 2 0 0 | 2.8225 | 31.68 | 2 | 340.2 | 53.5 | 42.1 | 30.9 |
| 0 2 0 | 2.8172 | 31.74 | 2 | 267.9 | 33.0 | 0.2 | 0.0 |
| 1 2 1 | 2.7750 | 32.23 | 2 | 126.7 | 7.1 | 4.2 | 0.3 |
| 1 0 −4 | 2.7635 | 32.37 | 2 | 211.7 | 19.7 | 16.2 | 4.4 |
| 2 1 0 | 2.7556 | 32.46 | 2 | 248.0 | 26.9 | 37.5 | 23.4 |
| 1 0 4 | 2.7538 | 32.49 | 2 | 281.3 | 34.6 | 1.1 | 0.0 |
| 1 1 4 | 2.7358 | 32.71 | 2 | 130.3 | 7.3 | 58.4 | 56.0 |
| 0 2 2 | 2.7327 | 32.75 | 2 | 198.9 | 17.0 | 4.2 | 0.3 |
| 0 2 −1 | 2.6651 | 33.60 | 2 | 96.7 | 3.8 | 45.1 | 31.7 |
| 2 1 −1 | 2.6539 | 33.75 | 2 | 49.0 | 1.0 | 26.0 | 10.5 |
| 1 −1 3 | 2.6263 | 34.11 | 2 | 178.6 | 12.6 | 6.6 | 0.7 |
| 1 2 −1 | 2.6107 | 34.32 | 2 | 290.7 | 32.8 | 60.5 | 54.9 |
| 0 1 −4 | 2.5940 | 34.55 | 2 | 46.0 | 0.8 | 57.8 | 49.5 |
| 2 1 2 | 2.5940 | 34.55 | 2 | 81.5 | 2.5 | 24.0 | 8.5 |
| 2 0 −2 | 2.5814 | 34.72 | 2 | 124.5 | 5.9 | 6.9 | 0.7 |
| 2 0 2 | 2.5735 | 34.83 | 2 | 176.6 | 11.7 | 13.4 | 2.6 |
| 0 2 3 | 2.5268 | 35.50 | 2 | 33.6 | 0.4 | 75.2 | 79.7 |
| −1 1 4 | 2.5156 | 35.66 | 2 | 45.5 | 0.7 | 27.0 | 10.2 |
| 1 2 3 | 2.4768 | 36.24 | 2 | 334.9 | 38.7 | 70.5 | 67.5 |
| 2 1 −2 | 2.4635 | 36.44 | 2 | 126.7 | 5.5 | 22.5 | 6.8 |
| 0 1 5 | 2.4513 | 36.63 | 2 | 141.8 | 6.8 | 16.5 | 3.6 |
| 1 1 −4 | 2.4481 | 36.68 | 2 | 277.5 | 25.8 | 83.2 | 91.8 |
| 0 2 −2 | 2.4391 | 36.82 | 2 | 162.3 | 8.8 | 25.9 | 8.8 |
| 1 2 −2 | 2.3980 | 37.47 | 2 | 157.0 | 7.9 | 28.3 | 10.2 |
| 2 1 3 | 2.3848 | 37.69 | 2 | 145.4 | 6.7 | 42.6 | 22.9 |
| 2 0 −3 | 2.3499 | 38.27 | 2 | 119.7 | 4.4 | 30.2 | 11.2 |
| 2 −1 0 | 2.3417 | 38.41 | 2 | 188.1 | 10.7 | 75.1 | 68.8 |
| −2 1 1 | 2.3305 | 38.60 | 2 | 85.9 | 2.2 | 31.5 | 12.0 |
| 1 1 5 | 2.3205 | 38.77 | 2 | 172.5 | 8.8 | 25.4 | 7.7 |
| 0 2 4 | 2.2831 | 39.44 | 2 | 222.5 | 14.2 | 49.5 | 28.5 |
| 2 −1 1 | 2.2755 | 39.57 | 2 | 169.2 | 8.1 | 64.2 | 47.6 |
| 1 −1 4 | 2.2755 | 39.57 | 2 | 81.8 | 1.9 | 46.2 | 24.7 |
| 1 2 4 | 2.2454 | 40.13 | 2 | 187.7 | 9.7 | 42.7 | 20.5 |
| −2 1 2 | 2.2452 | 40.13 | 2 | 96.7 | 2.6 | 25.3 | 7.2 |
| 2 1 −3 | 2.2356 | 40.31 | 2 | 124.0 | 4.2 | 27.7 | 8.6 |
| 0 1 −5 | 2.1866 | 41.25 | 2 | 274.0 | 19.4 | 70.1 | 52.8 |
| −1 2 3 | 2.1667 | 41.65 | 2 | 170.3 | 7.3 | 57.9 | 35.4 |
| 1 2 −3 | 2.1637 | 41.71 | 2 | 145.2 | 5.3 | 26.2 | 7.2 |
| 2 2 −1 | 2.1546 | 41.90 | 2 | 141.6 | 5.0 | 30.2 | 9.5 |
| 2 1 4 | 2.1539 | 41.91 | 2 | 288.6 | 20.8 | 90.4 | 85.3 |
| 2 0 −4 | 2.1099 | 42.83 | 2 | 297.9 | 21.1 | 99.7 | 100.0 |
| −2 1 3 | 2.1076 | 42.87 | 2 | 176.3 | 7.4 | 65.4 | 42.9 |
| 2 0 4 | 2.1013 | 43.01 | 2 | 206.4 | 10.0 | 69.5 | 48.1 |
| 0 1 6 | 2.0810 | 43.45 | 2 | 68.7 | 1.1 | 52.3 | 26.8 |
| 2 2 3 | 2.0754 | 43.57 | 2 | 152.8 | 5.3 | 45.5 | 20.2 |
| 2 1 −4 | 2.0085 | 45.10 | 2 | 191.6 | 7.8 | 60.4 | 33.5 |
| −1 2 4 | 2.0076 | 45.12 | 2 | 185.5 | 7.3 | 41.1 | 15.5 |
| 2 −1 3 | 1.9915 | 45.51 | 2 | 120.1 | 3.0 | 41.8 | 15.8 |
| 1 −1 5 | 1.9851 | 45.67 | 2 | 179.5 | 6.6 | 43.9 | 17.3 |
| 1 0 −6 | 1.9774 | 45.85 | 2 | 172.1 | 6.0 | 9.8 | 0.9 |
| 0 2 −4 | 1.9604 | 46.27 | 2 | 211.5 | 8.9 | 59.7 | 31.3 |
| 1 −2 3 | 1.9427 | 46.72 | 2 | 100.5 | 2.0 | 39.0 | 13.1 |
| 1 2 −4 | 1.9397 | 46.80 | 2 | 161.5 | 5.1 | 36.2 | 11.3 |
| 0 3 1 | 1.9003 | 47.83 | 2 | 103.0 | 2.0 | 39.8 | 13.1 |
| 3 1 1 | 1.8957 | 47.95 | 2 | 117.0 | 2.5 | 37.7 | 11.8 |
| 2 2 −3 | 1.8829 | 48.30 | 2 | 136.1 | 3.4 | 33.8 | 9.3 |
| 0 3 2 | 1.8802 | 48.37 | 2 | 205.9 | 7.7 | 44.6 | 16.2 |
| 0 3 0 | 1.8781 | 48.43 | 2 | 190.9 | 6.6 | 31.8 | 8.2 |
| 3 1 −1 | 1.8695 | 48.66 | 2 | 116.1 | 2.4 | 33.1 | 8.8 |
| 3 0 −1 | 1.8623 | 48.87 | 2 | 176.9 | 5.5 | 36.4 | 10.6 |
| 3 0 1 | 1.8600 | 48.93 | 2 | 238.6 | 10.0 | 67.6 | 36.5 |
| 1 3 3 | 1.8411 | 49.47 | 2 | 117.7 | 2.4 | 37.6 | 11.1 |
| 1 3 −1 | 1.8386 | 49.54 | 2 | 180.0 | 5.5 | 68.4 | 36.6 |
| 0 2 6 | 1.8264 | 49.89 | 2 | 137.0 | 3.2 | 30.6 | 7.3 |
| 0 3 3 | 1.8218 | 50.03 | 2 | 168.0 | 4.7 | 46.5 | 16.7 |
| 2 −2 0 | 1.8191 | 50.11 | 2 | 300.8 | 15.1 | 51.8 | 20.6 |
| 1 2 6 | 1.8062 | 50.49 | 2 | 134.9 | 3.0 | 28.5 | 6.2 |
| 3 0 −2 | 1.8055 | 50.51 | 2 | 140.0 | 3.2 | 33.9 | 8.7 |
| 0 1 7 | 1.8021 | 50.61 | 2 | 357.7 | 20.9 | 97.5 | 71.7 |
| −2 2 2 | 1.7970 | 50.76 | 2 | 247.2 | 9.9 | 48.9 | 18.0 |
| −2 1 5 | 1.7785 | 51.33 | 2 | 158.7 | 4.0 | 31.2 | 7.2 |
| 1 −2 4 | 1.7750 | 51.44 | 2 | 256.8 | 10.4 | 58.9 | 25.5 |
| 0 2 −5 | 1.7541 | 52.10 | 2 | 200.7 | 6.1 | 41.7 | 12.5 |
| 2 3 1 | 1.7496 | 52.24 | 2 | 96.1 | 1.4 | 30.5 | 6.7 |
| 3 2 0 | 1.7344 | 52.73 | 2 | 66.3 | 0.7 | 33.8 | 8.0 |
| 2 3 2 | 1.7333 | 52.77 | 2 | 260.6 | 10.1 | 59.3 | 24.8 |
| 2 3 0 | 1.7329 | 52.78 | 2 | 284.4 | 12.0 | 69.7 | 34.2 |
| 0 3 −2 | 1.7300 | 52.88 | 2 | 154.2 | 3.5 | 29.2 | 6.0 |
| 3 0 −3 | 1.7209 | 53.18 | 2 | 205.4 | 6.1 | 46.6 | 15.1 |
| 3 0 3 | 1.7156 | 53.36 | 2 | 163.1 | 3.8 | 34.2 | 8.1 |
| 3 2 −1 | 1.6979 | 53.96 | 2 | 301.6 | 12.8 | 60.1 | 24.6 |
| −1 1 7 | 1.6875 | 54.32 | 2 | 112.9 | 1.8 | 30.5 | 6.2 |
| 2 3 3 | 1.6867 | 54.35 | 2 | 39.2 | 0.2 | 32.6 | 7.2 |
| 2 3 −1 | 1.6859 | 54.38 | 2 | 128.8 | 2.3 | 84.0 | 47.5 |
| 2 0 6 | 1.6856 | 54.39 | 2 | 138.9 | 2.7 | 57.9 | 22.5 |
| −1 2 6 | 1.6765 | 54.71 | 2 | 210.5 | 6.1 | 39.9 | 10.6 |
| 3 1 4 | 1.6661 | 55.08 | 2 | 233.6 | 7.3 | 65.6 | 28.3 |
| 2 −1 5 | 1.6640 | 55.15 | 2 | 264.8 | 9.4 | 54.0 | 19.2 |
| 3 −1 1 | 1.6602 | 55.29 | 2 | 232.2 | 7.2 | 23.9 | 3.7 |
| 3 2 3 | 1.6573 | 55.39 | 2 | 297.8 | 11.8 | 63.2 | 26.1 |
| −2 2 4 | 1.6504 | 55.64 | 2 | 215.8 | 6.1 | 29.3 | 5.6 |
| 0 1 −7 | 1.6491 | 55.69 | 2 | 254.3 | 8.5 | 57.4 | 21.3 |
| 1 3 5 | 1.6448 | 55.85 | 2 | 136.3 | 2.4 | 32.4 | 6.7 |
| −1 3 3 | 1.6432 | 55.91 | 2 | 286.2 | 10.6 | 71.8 | 33.1 |
| 1 −3 1 | 1.6394 | 56.05 | 2 | 318.7 | 13.1 | 87.9 | 49.5 |
| 0 2 7 | 1.6385 | 56.09 | 2 | 163.2 | 3.4 | 35.3 | 8.0 |
| 3 2 −2 | 1.6356 | 56.19 | 2 | 108.0 | 1.5 | 37.5 | 9.0 |
| 0 3 −3 | 1.6260 | 56.55 | 2 | 154.2 | 3.0 | 37.1 | 8.7 |
| 2 3 4 | 1.6165 | 56.92 | 2 | 219.8 | 6.0 | 39.0 | 9.5 |
| 3 1 −4 | 1.5979 | 57.64 | 2 | 289.7 | 10.2 | 78.0 | 37.3 |
| −3 1 3 | 1.5924 | 57.86 | 2 | 245.2 | 7.2 | 15.7 | 1.5 |
| 0 1 8 | 1.5863 | 58.10 | 2 | 111.2 | 1.5 | 62.1 | 23.3 |
| 2 2 −5 | 1.5837 | 58.21 | 2 | 232.9 | 6.4 | 16.6 | 1.7 |
| 3 2 4 | 1.5818 | 58.28 | 2 | 91.2 | 1.0 | 36.1 | 7.8 |
| 1 0 −8 | 1.5240 | 60.72 | 2 | 310.2 | 10.4 | 69.9 | 27.6 |
| 1 0 8 | 1.5208 | 60.86 | 2 | 316.2 | 10.7 | 62.1 | 21.7 |
| 2 2 7 | 1.4924 | 62.15 | 2 | 251.1 | 6.5 | 3.9 | 0.1 |
| −2 1 7 | 1.4790 | 62.78 | 2 | 291.2 | 8.5 | 47.6 | 12.2 |
| 1 2 8 | 1.4670 | 63.35 | 2 | 174.0 | 3.0 | 43.0 | 9.8 |
| 0 1 −8 | 1.4653 | 63.43 | 2 | 48.4 | 0.2 | 45.7 | 11.1 |
| 4 1 0 | 1.4390 | 64.73 | 2 | 336.5 | 10.6 | 61.4 | 19.4 |
| 1 1 −8 | 1.4381 | 64.78 | 2 | 190.7 | 3.4 | 45.7 | 10.7 |
| 1 4 3 | 1.4285 | 65.26 | 2 | 289.1 | 7.7 | 27.9 | 4.0 |
| 1 3 7 | 1.4224 | 65.58 | 2 | 41.4 | 0.2 | 46.4 | 10.9 |
| 4 0 0 | 1.4112 | 66.16 | 2 | 139.4 | 1.7 | 82.0 | 33.6 |
| −2 3 3 | 1.4112 | 66.17 | 2 | 89.1 | 0.7 | 47.4 | 11.2 |
| 2 −2 5 | 1.4109 | 66.18 | 2 | 11.4 | 0.0 | 52.3 | 13.6 |
| 0 3 −5 | 1.4088 | 66.29 | 2 | 126.9 | 1.4 | 39.6 | 7.8 |
| 2 −3 1 | 1.4081 | 66.33 | 2 | 75.3 | 0.5 | 50.9 | 12.9 |
| 1 4 −1 | 1.4031 | 66.59 | 2 | 266.9 | 6.3 | 20.6 | 2.1 |
| 0 4 3 | 1.4017 | 66.67 | 2 | 100.0 | 0.9 | 64.7 | 20.7 |
| −1 2 8 | 1.3955 | 67.01 | 2 | 230.0 | 4.6 | 35.4 | 6.1 |
| 2 0 −8 | 1.3818 | 67.76 | 2 | 14.7 | 0.0 | 56.1 | 15.2 |
| 4 2 0 | 1.3778 | 67.98 | 2 | 99.8 | 0.8 | 82.1 | 32.5 |
| 0 4 −1 | 1.3771 | 68.03 | 2 | 194.0 | 3.2 | 83.4 | 33.4 |
| 2 0 8 | 1.3769 | 68.03 | 2 | 98.9 | 0.8 | 82.9 | 33.1 |
| 2 2 8 | 1.3679 | 68.54 | 2 | 0.3 | 0.0 | 38.9 | 7.2 |
| −2 2 7 | 1.3520 | 69.47 | 2 | 89.5 | 0.6 | 78.6 | 28.9 |

### Limits

As a test, six supercells were drawn from the harmonic phonons' own distribution of displacements, with zero-point motion. This is the rms force that the harmonic constants miss in them, as a share of the whole, at the first of 100, 300 and 600 K where it passes 40%. A large share need not shift an element's mean frequency much.

| T (K) | All atoms of S15 | Li | O | Sr | Th |
| --- | --- | --- | --- | --- | --- |
| 600 | 41% | 53% | 41% | 34% | 32% |

Texture, absorption, anomalous scattering and diffuse scattering are left out. As relaxed in the potential, S15 has only the symmetry P1 within the tolerance used, so tensors' entries that DFT's P-1 forbids, and small differences between its equal sites, shouldn't be trusted. This potential isn't exactly invariant under rotation, so that need not be a real distortion. In S15 41% of the rms force at 600 K isn't harmonic, so its values at that temperature and above are rough. No separate long-range electric term is added to the phonons, so the splitting of longitudinal from transverse optical modes is missing at Γ and rough near it.

## Local structure and the atoms' vibrations of polymorph S15

The potential here is PET-OMat (pet-omat-s v1.0.0), an open one that learned PBE and covers these elements. It has no spin–orbit coupling, and no bar covers that. Th is given a mass of 232.04, and the heat and damage of radioactive decay are left out.

Total scattering and X-ray absorption fine structure see distances between atoms, blurred by vibration. Neighbours tend to move together, so the blur is less than their separate motions would give. For two atoms joined by the unit vector d, the mean square relative displacement is σ² = d·U₁·d + d·U₂·d − 2⟨(d·u₁)(d·u₂)⟩, where U is an atom's own mean square displacement and the last term is summed over all the phonons with their phases.

### Polymorph S15

The phonons are PET-OMat's, from a supercell of 416 atoms and a mesh of 10×10×4 wave vectors. Distances are those of its static structure, with no thermal expansion.

#### Near contacts

Each row is a set of contacts that symmetry makes equal, in the first shell of its two elements. Two elements are listed if their shortest distance is within 1.25 times the larger of their nearest-neighbour distances. A shell ends at the widest gap in their distances that begins within 1.35 times the shortest. σ² is in Å². The last column is the share of the two atoms' separate motion at 300 K that their moving together removes.

| Pair | Length (Å) | In the primitive cell | σ² at 20 K | σ² at 100 K | σ² at 200 K | σ² at 300 K | σ² at 450 K | σ² at 600 K | Correlation |
| --- | --- | --- | --- | --- | --- | --- | --- | --- | --- |
| Li–O | 1.931 | 1 | 0.0072 | 0.0073 | 0.0080 | 0.0094 | 0.0120 | 0.0150 | 42% |
| Li–O | 1.932 | 1 | 0.0072 | 0.0073 | 0.0080 | 0.0094 | 0.0121 | 0.0151 | 42% |
| Li–O | 1.936 | 1 | 0.0073 | 0.0075 | 0.0082 | 0.0096 | 0.0123 | 0.0154 | 37% |
| Li–O | 1.937 | 1 | 0.0074 | 0.0075 | 0.0082 | 0.0096 | 0.0123 | 0.0154 | 37% |
| Li–O | 2.017 | 1 | 0.0095 | 0.0098 | 0.0117 | 0.0146 | 0.0197 | 0.0252 | 28% |
| Li–O | 2.018 | 1 | 0.0095 | 0.0098 | 0.0116 | 0.0145 | 0.0197 | 0.0252 | 28% |
| Li–O | 2.034 | 1 | 0.0091 | 0.0094 | 0.0110 | 0.0136 | 0.0182 | 0.0233 | 27% |
| Li–O | 2.034 | 1 | 0.0087 | 0.0091 | 0.0106 | 0.0131 | 0.0175 | 0.0223 | 28% |
| Li–O | 2.035 | 1 | 0.0087 | 0.0090 | 0.0106 | 0.0130 | 0.0174 | 0.0222 | 28% |
| Li–O | 2.036 | 1 | 0.0091 | 0.0094 | 0.0110 | 0.0136 | 0.0184 | 0.0234 | 26% |
| Li–O | 2.041 | 1 | 0.0104 | 0.0108 | 0.0132 | 0.0168 | 0.0231 | 0.0297 | 25% |
| Li–O | 2.044 | 1 | 0.0104 | 0.0108 | 0.0133 | 0.0169 | 0.0232 | 0.0299 | 24% |
| Li–O | 2.044 | 1 | 0.0086 | 0.0090 | 0.0106 | 0.0131 | 0.0176 | 0.0224 | 26% |
| Li–O | 2.045 | 1 | 0.0087 | 0.0090 | 0.0107 | 0.0132 | 0.0177 | 0.0225 | 25% |
| Li–O | 2.047 | 1 | 0.0099 | 0.0103 | 0.0123 | 0.0155 | 0.0211 | 0.0270 | 25% |
| Li–O | 2.049 | 1 | 0.0100 | 0.0104 | 0.0125 | 0.0157 | 0.0214 | 0.0275 | 25% |
| Li–O | 2.053 | 1 | 0.0096 | 0.0099 | 0.0117 | 0.0146 | 0.0198 | 0.0253 | 22% |
| Li–O | 2.054 | 1 | 0.0096 | 0.0099 | 0.0118 | 0.0147 | 0.0199 | 0.0255 | 22% |
| Li–O | 2.057 | 1 | 0.0106 | 0.0111 | 0.0136 | 0.0173 | 0.0238 | 0.0307 | 24% |
| Li–O | 2.058 | 1 | 0.0106 | 0.0111 | 0.0136 | 0.0173 | 0.0239 | 0.0308 | 24% |
| Li–O | 2.068 | 1 | 0.0095 | 0.0099 | 0.0119 | 0.0149 | 0.0203 | 0.0260 | 22% |
| Li–O | 2.069 | 1 | 0.0096 | 0.0100 | 0.0120 | 0.0150 | 0.0204 | 0.0262 | 21% |
| Li–O | 2.079 | 1 | 0.0095 | 0.0100 | 0.0121 | 0.0152 | 0.0206 | 0.0264 | 18% |
| Li–O | 2.082 | 1 | 0.0096 | 0.0100 | 0.0121 | 0.0153 | 0.0208 | 0.0266 | 18% |
| Li–O | 2.105 | 1 | 0.0108 | 0.0114 | 0.0143 | 0.0184 | 0.0254 | 0.0329 | 14% |
| Li–O | 2.105 | 1 | 0.0107 | 0.0113 | 0.0142 | 0.0182 | 0.0252 | 0.0325 | 14% |
| Li–O | 2.161 | 1 | 0.0123 | 0.0135 | 0.0178 | 0.0237 | 0.0333 | 0.0434 | −3% |
| Li–O | 2.161 | 1 | 0.0123 | 0.0134 | 0.0177 | 0.0234 | 0.0330 | 0.0429 | −3% |
| Li–O | 2.163 | 1 | 0.0104 | 0.0111 | 0.0139 | 0.0179 | 0.0247 | 0.0319 | 7% |
| Li–O | 2.163 | 1 | 0.0104 | 0.0111 | 0.0138 | 0.0178 | 0.0245 | 0.0317 | 7% |
| Li–O | 2.171 | 1 | 0.0131 | 0.0145 | 0.0196 | 0.0263 | 0.0372 | 0.0486 | −4% |
| Li–O | 2.175 | 1 | 0.0132 | 0.0146 | 0.0199 | 0.0267 | 0.0378 | 0.0493 | −5% |
| Sr–Li | 2.697 | 1 | 0.0058 | 0.0060 | 0.0069 | 0.0084 | 0.0110 | 0.0139 | 41% |
| Sr–Li | 2.700 | 1 | 0.0058 | 0.0060 | 0.0069 | 0.0084 | 0.0110 | 0.0139 | 41% |
| Sr–O | 2.515 | 1 | 0.0039 | 0.0044 | 0.0058 | 0.0077 | 0.0107 | 0.0139 | 38% |
| Sr–O | 2.516 | 1 | 0.0039 | 0.0044 | 0.0058 | 0.0076 | 0.0107 | 0.0138 | 38% |
| Sr–O | 2.530 | 1 | 0.0041 | 0.0045 | 0.0059 | 0.0078 | 0.0109 | 0.0141 | 36% |
| Sr–O | 2.531 | 1 | 0.0041 | 0.0045 | 0.0059 | 0.0078 | 0.0109 | 0.0142 | 36% |
| Sr–O | 2.534 | 1 | 0.0040 | 0.0045 | 0.0059 | 0.0079 | 0.0110 | 0.0143 | 35% |
| Sr–O | 2.538 | 1 | 0.0040 | 0.0045 | 0.0060 | 0.0079 | 0.0111 | 0.0144 | 34% |
| Sr–O | 2.541 | 1 | 0.0044 | 0.0048 | 0.0064 | 0.0085 | 0.0120 | 0.0156 | 33% |
| Sr–O | 2.546 | 1 | 0.0044 | 0.0049 | 0.0065 | 0.0086 | 0.0121 | 0.0158 | 33% |
| Sr–O | 2.586 | 1 | 0.0050 | 0.0056 | 0.0079 | 0.0107 | 0.0152 | 0.0199 | 30% |
| Sr–O | 2.588 | 1 | 0.0050 | 0.0057 | 0.0079 | 0.0108 | 0.0153 | 0.0201 | 29% |
| Sr–O | 2.589 | 1 | 0.0044 | 0.0048 | 0.0064 | 0.0085 | 0.0120 | 0.0156 | 30% |
| Sr–O | 2.590 | 1 | 0.0044 | 0.0048 | 0.0065 | 0.0086 | 0.0121 | 0.0158 | 30% |
| Sr–O | 2.600 | 1 | 0.0044 | 0.0050 | 0.0069 | 0.0092 | 0.0130 | 0.0170 | 28% |
| Sr–O | 2.602 | 1 | 0.0044 | 0.0050 | 0.0069 | 0.0093 | 0.0132 | 0.0172 | 28% |
| Sr–O | 2.602 | 1 | 0.0044 | 0.0051 | 0.0070 | 0.0095 | 0.0134 | 0.0175 | 28% |
| Sr–O | 2.603 | 1 | 0.0044 | 0.0051 | 0.0070 | 0.0095 | 0.0134 | 0.0175 | 28% |
| Sr–O | 2.609 | 1 | 0.0060 | 0.0072 | 0.0108 | 0.0151 | 0.0219 | 0.0288 | 27% |
| Sr–O | 2.609 | 1 | 0.0060 | 0.0072 | 0.0108 | 0.0150 | 0.0217 | 0.0286 | 27% |
| Sr–O | 2.617 | 1 | 0.0050 | 0.0058 | 0.0083 | 0.0113 | 0.0162 | 0.0212 | 26% |
| Sr–O | 2.617 | 1 | 0.0050 | 0.0058 | 0.0083 | 0.0113 | 0.0162 | 0.0213 | 26% |
| Sr–O | 2.664 | 1 | 0.0052 | 0.0060 | 0.0086 | 0.0117 | 0.0168 | 0.0220 | 21% |
| Sr–O | 2.667 | 1 | 0.0052 | 0.0061 | 0.0087 | 0.0119 | 0.0170 | 0.0223 | 20% |
| Sr–O | 2.691 | 1 | 0.0050 | 0.0061 | 0.0090 | 0.0124 | 0.0178 | 0.0234 | 16% |
| Sr–O | 2.693 | 1 | 0.0050 | 0.0061 | 0.0090 | 0.0124 | 0.0178 | 0.0234 | 16% |
| Sr–O | 2.738 | 1 | 0.0049 | 0.0060 | 0.0088 | 0.0120 | 0.0173 | 0.0226 | 14% |
| Sr–O | 2.739 | 1 | 0.0049 | 0.0060 | 0.0087 | 0.0120 | 0.0172 | 0.0226 | 14% |
| Sr–O | 2.897 | 1 | 0.0058 | 0.0076 | 0.0117 | 0.0165 | 0.0239 | 0.0315 | 0% |
| Sr–O | 2.900 | 1 | 0.0058 | 0.0076 | 0.0118 | 0.0165 | 0.0240 | 0.0316 | 0% |
| Th–O | 2.312 | 1 | 0.0029 | 0.0031 | 0.0037 | 0.0046 | 0.0062 | 0.0079 | 55% |
| Th–O | 2.313 | 1 | 0.0029 | 0.0031 | 0.0037 | 0.0046 | 0.0062 | 0.0079 | 55% |
| Th–O | 2.370 | 1 | 0.0033 | 0.0035 | 0.0043 | 0.0055 | 0.0075 | 0.0097 | 47% |
| Th–O | 2.370 | 1 | 0.0033 | 0.0035 | 0.0043 | 0.0055 | 0.0075 | 0.0097 | 47% |
| Th–O | 2.370 | 1 | 0.0033 | 0.0035 | 0.0044 | 0.0056 | 0.0077 | 0.0099 | 47% |
| Th–O | 2.371 | 1 | 0.0033 | 0.0035 | 0.0043 | 0.0056 | 0.0077 | 0.0099 | 47% |
| Th–O | 2.376 | 1 | 0.0032 | 0.0034 | 0.0043 | 0.0055 | 0.0075 | 0.0097 | 46% |
| Th–O | 2.376 | 1 | 0.0032 | 0.0034 | 0.0043 | 0.0054 | 0.0075 | 0.0096 | 46% |
| Th–O | 2.388 | 1 | 0.0036 | 0.0039 | 0.0051 | 0.0066 | 0.0092 | 0.0120 | 43% |
| Th–O | 2.388 | 1 | 0.0036 | 0.0039 | 0.0051 | 0.0066 | 0.0092 | 0.0119 | 44% |
| Th–O | 2.393 | 1 | 0.0033 | 0.0035 | 0.0044 | 0.0057 | 0.0078 | 0.0101 | 44% |
| Th–O | 2.394 | 1 | 0.0033 | 0.0035 | 0.0044 | 0.0057 | 0.0079 | 0.0101 | 43% |
| Th–O | 2.400 | 1 | 0.0035 | 0.0038 | 0.0048 | 0.0062 | 0.0086 | 0.0111 | 46% |
| Th–O | 2.401 | 1 | 0.0035 | 0.0038 | 0.0048 | 0.0062 | 0.0086 | 0.0111 | 46% |
| Th–O | 2.410 | 1 | 0.0035 | 0.0038 | 0.0049 | 0.0064 | 0.0089 | 0.0115 | 44% |
| Th–O | 2.411 | 1 | 0.0035 | 0.0038 | 0.0049 | 0.0064 | 0.0089 | 0.0116 | 44% |
| Th–O | 2.433 | 1 | 0.0040 | 0.0044 | 0.0059 | 0.0079 | 0.0112 | 0.0146 | 37% |
| Th–O | 2.434 | 1 | 0.0038 | 0.0041 | 0.0054 | 0.0070 | 0.0099 | 0.0128 | 39% |
| Th–O | 2.436 | 1 | 0.0038 | 0.0041 | 0.0054 | 0.0071 | 0.0099 | 0.0128 | 39% |
| Th–O | 2.436 | 1 | 0.0040 | 0.0044 | 0.0060 | 0.0080 | 0.0112 | 0.0146 | 36% |
| Th–O | 2.440 | 1 | 0.0037 | 0.0041 | 0.0054 | 0.0071 | 0.0100 | 0.0129 | 35% |
| Th–O | 2.441 | 1 | 0.0038 | 0.0041 | 0.0054 | 0.0072 | 0.0100 | 0.0130 | 35% |
| Th–O | 2.444 | 1 | 0.0040 | 0.0044 | 0.0060 | 0.0080 | 0.0113 | 0.0147 | 39% |
| Th–O | 2.445 | 1 | 0.0040 | 0.0045 | 0.0060 | 0.0081 | 0.0114 | 0.0148 | 38% |
| Th–O | 2.450 | 1 | 0.0038 | 0.0041 | 0.0054 | 0.0072 | 0.0100 | 0.0130 | 38% |
| Th–O | 2.451 | 1 | 0.0038 | 0.0042 | 0.0055 | 0.0072 | 0.0101 | 0.0131 | 38% |
| Th–O | 2.461 | 1 | 0.0038 | 0.0042 | 0.0056 | 0.0075 | 0.0105 | 0.0137 | 34% |
| Th–O | 2.461 | 1 | 0.0038 | 0.0042 | 0.0056 | 0.0075 | 0.0105 | 0.0136 | 34% |

Where a shell is narrow, a measurement sees its thermal σ² and the static variance of its lengths added together. By kind, and split at any gap of over 0.2 Å, these are:

| Pair | Contacts in the primitive cell | Mean length (Å) | Static variance (Å²) | Thermal σ² at 20 K (Å²) | At 300 K | Range of lengths (Å) | Range of σ² at 300 K |
| --- | --- | --- | --- | --- | --- | --- | --- |
| Li–O | 32 | 2.059 | 0.0045 | 0.0098 | 0.0159 | 1.931 to 2.175 | 0.0094 to 0.0267 |
| Sr–Li | 2 | 2.699 | 0.0000 | 0.0058 | 0.0084 | 2.697 to 2.700 | 0.0084 to 0.0084 |
| Sr–O | 28 | 2.623 | 0.0095 | 0.0048 | 0.0106 | 2.515 to 2.900 | 0.0076 to 0.0165 |
| Th–O | 28 | 2.406 | 0.0016 | 0.0036 | 0.0065 | 2.312 to 2.461 | 0.0046 to 0.0081 |

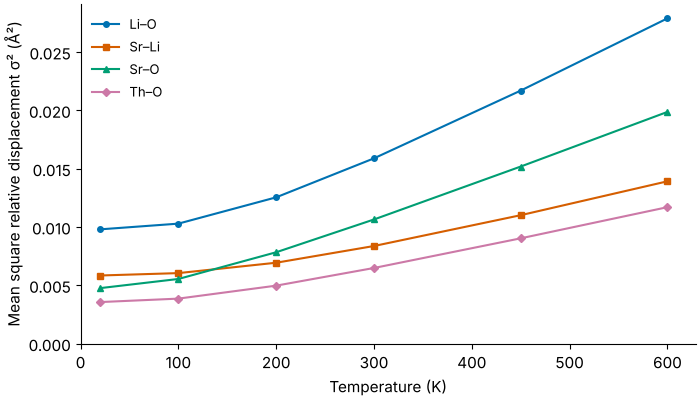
The mean σ² of each kind of near contact in S15. A stiff bond has a small value that rises slowly.

#### Pair distribution

Every pair within 13.5 Å adds a Gaussian of variance σ² at its distance. With ρᵢⱼ(r) the pairs of two elements per Å and per atom, each counted from both of its atoms, ρ the atoms per Å³ and w an element's weight, G(r) = Σ wᵢ·wⱼ·ρᵢⱼ(r)/(⟨w⟩²·r) − 4πr·ρ. Here ρ = 1/13.197. For X-rays w is taken as the atomic number, and for neutrons it is the natural element's scattering length in pymatgen's table. That length is negative for Li, whose pairs with the other elements give negative peaks. At 300 K, in 1/Å²:

| r (Å) | X-rays | neutrons |
| --- | --- | --- |
| 1.20 | −1.14 | −1.14 |
| 1.30 | −1.24 | −1.24 |
| 1.40 | −1.33 | −1.33 |
| 1.50 | −1.43 | −1.43 |
| 1.60 | −1.52 | −1.53 |
| 1.70 | −1.61 | −1.66 |
| 1.80 | −1.68 | −2.01 |
| 1.90 | −1.71 | −2.70 |
| 2.00 | −1.75 | −3.31 |
| 2.10 | −1.85 | −3.28 |
| 2.20 | −1.63 | −2.20 |
| 2.30 | 0.80 | 2.57 |
| 2.40 | 3.48 | 7.76 |
| 2.50 | 1.74 | 5.76 |
| 2.60 | −0.42 | 2.40 |
| 2.70 | −1.50 | 0.14 |
| 2.80 | −2.04 | −0.72 |
| 2.90 | −2.03 | −0.57 |
| 3.00 | −1.78 | −0.34 |
| 3.10 | −1.77 | −0.72 |
| 3.20 | −1.96 | −1.83 |
| 3.30 | −1.36 | −2.18 |
| 3.40 | 0.50 | −1.13 |
| 3.50 | −0.47 | −0.79 |
| 3.60 | −0.62 | −0.26 |
| 3.70 | 4.23 | 1.59 |
| 3.80 | 10.95 | 3.42 |
| 3.90 | 6.71 | 1.48 |
| 4.00 | −0.92 | −1.32 |
| 4.10 | −2.14 | −1.32 |
| 4.20 | −2.44 | −1.27 |
| 4.30 | −3.01 | −2.25 |
| 4.40 | −3.35 | −2.98 |
| 4.50 | −3.20 | −2.65 |
| 4.60 | −2.04 | −0.86 |
| 4.70 | −0.09 | 1.34 |
| 4.80 | 0.80 | 2.19 |
| 4.90 | 0.56 | 1.53 |
| 5.00 | 0.74 | 1.24 |
| 5.10 | −0.14 | 0.85 |
| 5.20 | −1.13 | 0.22 |
| 5.30 | −0.55 | −0.20 |
| 5.40 | 0.48 | −0.24 |
| 5.50 | −0.44 | −0.40 |
| 5.60 | −1.26 | −0.16 |
| 5.70 | 0.69 | 1.28 |
| 5.80 | 6.14 | 4.03 |
| 5.90 | 3.96 | 3.41 |
| 6.00 | −1.70 | 0.27 |
| 6.10 | −2.48 | −1.06 |
| 6.20 | −1.30 | −1.05 |
| 6.30 | −0.23 | −0.82 |
| 6.40 | 0.70 | −0.90 |
| 6.50 | 1.08 | −1.52 |
| 6.60 | −0.84 | −2.29 |
| 6.70 | −1.36 | −2.14 |
| 6.80 | −0.47 | −1.59 |
| 6.90 | −0.56 | −0.87 |
| 7.00 | −1.04 | 0.06 |
| 7.10 | −0.38 | 0.45 |
| 7.20 | −0.23 | 0.23 |
| 7.30 | 1.66 | 1.68 |
| 7.40 | 3.83 | 3.86 |
| 7.50 | 2.44 | 3.46 |
| 7.60 | 0.84 | 1.32 |
| 7.70 | −0.58 | −0.81 |
| 7.80 | −0.90 | −1.89 |
| 7.90 | −2.23 | −2.26 |
| 8.00 | −3.59 | −2.13 |

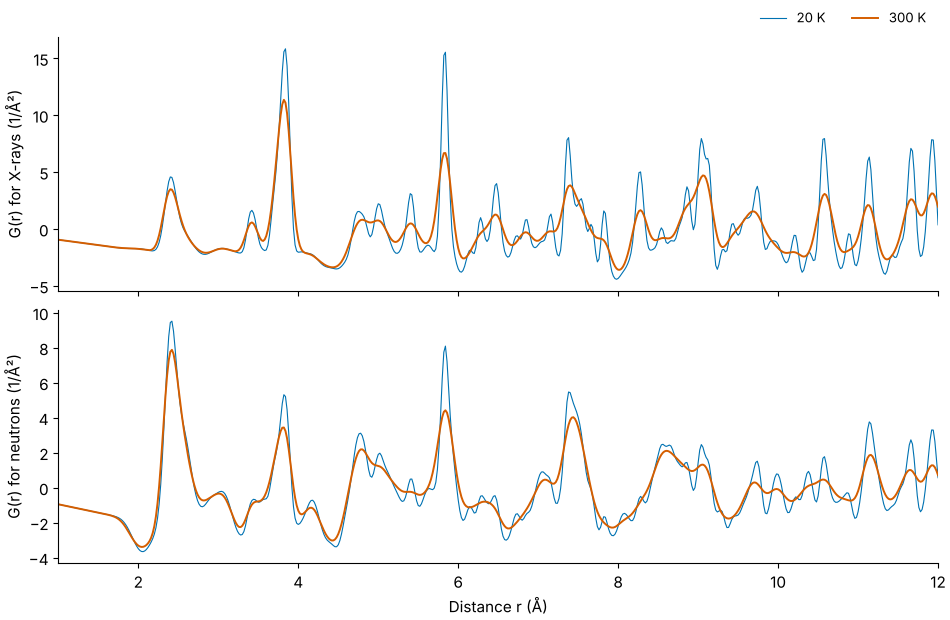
The reduced pair distribution function of S15 at 20 and 300 K, weighted for X-rays and for neutrons. The peaks' widths come from harmonic vibration alone, with no instrument's blur.

#### Kinetic energies and isotopes

An atom's kinetic energy K is half of its share of every mode's energy, and its mean force constant is its mass times its mean square angular frequency. K exceeds the classical 3kT/2 by an amount that, when hot, goes as the force constant over the mass, so among one element's sites the stiffest draws the heavy isotopes most. Modes too soft to count elsewhere are given their classical energy here. For a nominal isotope one unit heavier than the element's mean mass m, whether or not it has one, ln β = (K/kT − 3/2)/(m + 1), to first order in the mass. For the first site below at 300 K that is (50.258/25.852 − 1.5)/(6.94 + 1) = 55.93×10⁻³. Between two phases at equilibrium the difference of their 1000 ln β is the vibrational part of the fractionation, per thousand. In the heaviest elements the nucleus's size matters more.

| Element | Atoms | Nearest neighbour (Å) | K at 20 K (meV) | K at 300 K | K at 600 K | Force constant (N/m) | 1000 ln β at 300 K | At 600 K |
| --- | --- | --- | --- | --- | --- | --- | --- | --- |
| Li | 1 | 1.937 | 36.723 | 50.258 | 83.603 | 68 | 55.93 | 14.73 |
| Li | 1 | 2.041 | 31.541 | 47.426 | 82.058 | 50 | 42.13 | 10.97 |
| Li | 1 | 2.044 | 31.590 | 47.447 | 82.070 | 50 | 42.23 | 11.00 |
| Li | 1 | 1.936 | 36.734 | 50.265 | 83.607 | 68 | 55.96 | 14.74 |
| Li | 1 | 1.931 | 39.973 | 52.237 | 84.707 | 80 | 65.57 | 17.42 |
| Li | 1 | 2.035 | 36.945 | 50.291 | 83.612 | 68 | 56.09 | 14.75 |
| Li | 1 | 1.932 | 39.937 | 52.213 | 84.693 | 80 | 65.45 | 17.38 |
| Li | 1 | 2.034 | 36.947 | 50.291 | 83.612 | 68 | 56.09 | 14.75 |
| O | 1 | 1.931 | 32.939 | 48.311 | 82.557 | 129 | 21.69 | 5.69 |
| O | 1 | 2.035 | 29.813 | 46.748 | 81.713 | 107 | 18.14 | 4.73 |
| O | 1 | 2.053 | 30.684 | 47.130 | 81.914 | 112 | 19.01 | 4.96 |
| O | 1 | 2.045 | 33.076 | 48.398 | 82.604 | 130 | 21.89 | 5.74 |
| O | 1 | 2.034 | 29.737 | 46.714 | 81.695 | 107 | 18.06 | 4.71 |
| O | 1 | 1.932 | 32.944 | 48.313 | 82.558 | 129 | 21.70 | 5.69 |
| O | 1 | 2.044 | 33.138 | 48.425 | 82.618 | 131 | 21.95 | 5.76 |
| O | 1 | 2.054 | 30.610 | 47.093 | 81.894 | 112 | 18.92 | 4.94 |
| O | 1 | 2.058 | 30.143 | 46.877 | 81.781 | 109 | 18.43 | 4.81 |
| O | 1 | 1.936 | 30.229 | 47.205 | 81.977 | 114 | 19.18 | 5.03 |
| O | 1 | 1.937 | 30.299 | 47.231 | 81.990 | 114 | 19.23 | 5.05 |
| O | 1 | 2.057 | 30.181 | 46.902 | 81.794 | 109 | 18.49 | 4.82 |
| O | 1 | 2.044 | 32.339 | 47.939 | 82.349 | 124 | 20.85 | 5.45 |
| O | 1 | 2.041 | 32.353 | 47.946 | 82.352 | 124 | 20.86 | 5.46 |
| O | 1 | 2.017 | 32.432 | 47.972 | 82.366 | 124 | 20.92 | 5.47 |
| O | 1 | 2.018 | 32.465 | 47.985 | 82.373 | 124 | 20.95 | 5.48 |
| Sr | 1 | 2.534 | 13.042 | 40.522 | 78.444 | 124 | 0.76 | 0.19 |
| Sr | 1 | 2.515 | 13.351 | 40.552 | 78.458 | 126 | 0.77 | 0.20 |
| Sr | 1 | 2.516 | 13.383 | 40.558 | 78.460 | 126 | 0.78 | 0.20 |
| Sr | 1 | 2.538 | 13.085 | 40.532 | 78.449 | 125 | 0.77 | 0.19 |
| Th | 1 | 2.370 | 11.861 | 40.393 | 78.383 | 307 | 0.27 | 0.07 |
| Th | 1 | 2.313 | 11.321 | 40.282 | 78.326 | 286 | 0.25 | 0.06 |
| Th | 1 | 2.312 | 11.330 | 40.285 | 78.328 | 286 | 0.25 | 0.06 |
| Th | 1 | 2.370 | 11.862 | 40.393 | 78.383 | 307 | 0.27 | 0.07 |

### Limits

As a test, six supercells were drawn from the harmonic phonons' own distribution of displacements, with zero-point motion. This is the rms force that the harmonic constants miss in them, as a share of the whole, at the first of 100, 300 and 600 K where it passes 40%. A large share need not shift an element's mean frequency much.

| T (K) | All atoms of S15 | Li | O | Sr | Th |
| --- | --- | --- | --- | --- | --- |
| 600 | 41% | 53% | 41% | 34% | 32% |

The motion is harmonic, so the peaks are symmetric. These values have no error bar of their own. As relaxed in the potential, S15 has only the symmetry P1 within the tolerance used, so tensors' entries that DFT's P-1 forbids, and small differences between its equal sites, shouldn't be trusted. This potential isn't exactly invariant under rotation, so that need not be a real distortion. In S15 41% of the rms force at 600 K isn't harmonic, so its values at that temperature and above are rough. No separate long-range electric term is added to the phonons, so the splitting of longitudinal from transverse optical modes is missing at Γ and rough near it. The list of Sr–Li contacts stops at a gap after 2.700 Å. The next, at 2.951 Å, is still a close one, so the count doesn't give the coordination number.

## Optical properties of SrLi2ThO4 in polymorph S15

It is one ordered structure, in space group P-1.

#### Set-up

The cell has 32 atoms, and these vectors in Å, which fix the axes x, y and z and all fractional coordinates: a₁ = (5.7270, -0.0243, -0.0126); a₂ = (1.1439, 5.6623, 0.0128); a₃ = (0.3547, 1.9712, 12.5904). The ground state is that of r²SCAN+rVV10 in VASP, at 600 eV on a 3×3×2 mesh, with 208 valence electrons.

```
       N       E                     dE             d eps       ncg     rms          rms(c)
DAV:   1    -0.594308087290E+03   -0.59431E+03   -0.93674E+00  4048   0.137E+01    0.244E+01
DAV:   2    -0.594057417108E+03    0.25067E+00   -0.14956E+00  4448   0.671E+00    0.128E+01
DAV:   3    -0.594055157686E+03    0.22594E-02   -0.28220E-01  4384   0.193E+00    0.281E+00
DAV:   4    -0.594050520250E+03    0.46374E-02   -0.58312E-02  4552   0.115E+00    0.205E+00
DAV:   5    -0.594051660156E+03   -0.11399E-02   -0.85895E-03  4752   0.420E-01    0.494E-01
DAV:   6    -0.594050802752E+03    0.85740E-03   -0.73776E-03  4432   0.391E-01    0.194E-01
DAV:   7    -0.594050791411E+03    0.11341E-04   -0.98200E-04  4328   0.127E-01    0.820E-02
DAV:   8    -0.594050778271E+03    0.13140E-04   -0.60086E-05  3440   0.490E-02    0.495E-02
DAV:   9    -0.594050773060E+03    0.52113E-05   -0.26728E-05  2624   0.286E-02
   1 F= -.59405077E+03 E0= -.59405077E+03  d E =-.231230E-25
```

Its density was then held while many empty bands were found on other meshes. ε₂ is the sum of the squared dipoles of all the vertical transitions at each energy, integrated by tetrahedra, and ε₁ follows from it by the Kramers–Kronig relation. This treats electrons and holes as independent, so it has no excitons, no local fields and no transitions that need a phonon. These are the optical run's main settings.

```
ENCUT = 600
NBANDS = 230
ISMEAR = -5
SIGMA = 0.03
METAGGA = R2SCAN
LUSE_VDW = True
BPARAM = 11.95
CPARAM = 0.0093
ICHARG = 11
LOPTICS = True
OMEGAMAX = 120
NEDOS = 12001
CSHIFT = 1e-06
```

#### Convergence

On the 4×4×2 mesh VASP's real part begins with the static tensor:

```
  frequency dependent      REAL DIELECTRIC FUNCTION (independent particle, no local field effects) density-density
     E(ev)        X           Y           Z          XY          YZ          ZX
    0.000000    3.688218    3.744377    3.728718   -0.004352    0.010250    0.008584
```

On the 5×5×3 mesh VASP's real part begins with the static tensor:

```
  frequency dependent      REAL DIELECTRIC FUNCTION (independent particle, no local field effects) density-density
     E(ev)        X           Y           Z          XY          YZ          ZX
    0.000000    3.712712    3.765485    3.751023   -0.004243    0.010390    0.008517
```

| Mesh | Distinct points | Bands | Complete to (eV) | Least direct gap (eV) | ε₁(0) along x | Along y | Along z | Mean |
| --- | --- | --- | --- | --- | --- | --- | --- | --- |
| 4×4×2 | 20 | 232 | 20.78 | 4.500 | 3.688 | 3.744 | 3.729 | 3.720 |
| 5×5×3 | 38 | 240 | 22.04 | 4.564 | 3.713 | 3.765 | 3.751 | 3.743 |

A run is complete up to its top band's lowest level, measured from the valence top. VASP rounds the number of bands up to suit its processors, so two meshes can have unlike numbers. The finer mesh is the one used from here on. As a check, the static limit was also summed directly from the dipoles at the mesh's points, as ε = 1 + (8π e²/V) Σ w r²/ΔE, where r² is the squared dipole as a mean over x, y and z, with e² = 14.400 eV Å, V = 408.48 Å³ and w each point's weight with its spins. That gives 3.742, against 3.743 from VASP. Up to 18 eV, where both runs are complete, this sum is 3.330 on the coarser mesh and 3.330 on the finer. The table shows how this sum and the oscillator strengths build up with the transitions' energy.

| Up to (eV) | ε₁(0) so far | Electrons' worth of strength |
| --- | --- | --- |
| 5 | 1.004 | 0.03 |
| 6 | 1.125 | 1.17 |
| 7 | 1.533 | 6.36 |
| 8 | 1.955 | 13.36 |
| 9 | 2.274 | 20.18 |
| 10 | 2.553 | 27.63 |
| 11 | 2.791 | 35.37 |
| 12 | 2.956 | 41.81 |
| 14 | 3.143 | 50.99 |
| 16 | 3.245 | 57.73 |
| 18 | 3.330 | 64.98 |
| 20 | 3.423 | 75.04 |
| 22 | 3.523 | 88.02 |
| 24 | 3.605 | 100.81 |
| 26 | 3.677 | 114.08 |
| 28 | 3.705 | 120.09 |
| 30 | 3.720 | 123.73 |
| all | 3.742 | 133.41 |

A complete set of bands would give about the cell's 208 electrons, so 75 are missing, all in transitions above 22.04 eV. One electron's strength at the energy ΔE adds (4π e² ħ²/mV)/ΔE² = 3.38 eV²/ΔE² to the static permittivity. So the permittivity here is too low, by at most 75 × 3.38/22.04² = 0.52, and by less as far as those transitions lie higher.

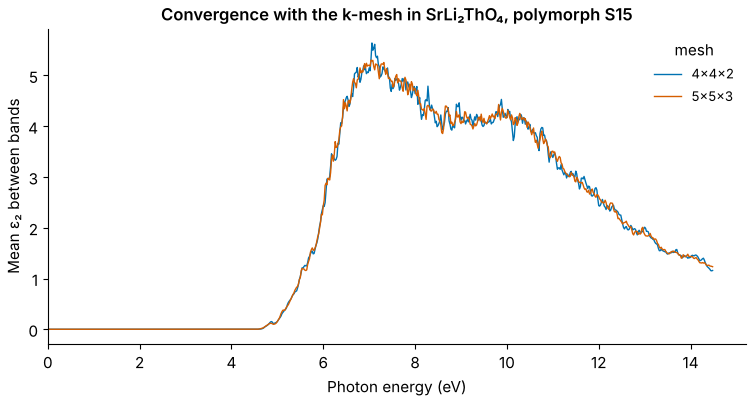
The mean ε₂ of transitions between bands on each k-mesh, as calculated, with no shift and no further smoothing.

#### The gap

The band edges were sought on the finer mesh and in a further run at the held density, at Γ and at the band edges' own points. These are VASP's levels in eV round the gap, where the edges and the least direct gap lie.

```
 k-point     2 :       0.0000    0.0000    0.0000
  band No.  band energies     occupation
    103       3.4883      2.00000
    104       3.5617      2.00000
    105       8.2055      0.00000
    106       8.5830      0.00000
 k-point     3 :       0.0000    0.5000    0.0000
  band No.  band energies     occupation
    103       3.3876      2.00000
    104       3.4685      2.00000
    105       7.9683      0.00000
    106       8.6354      0.00000
```

So r²SCAN+rVV10 has the valence top at Γ and the conduction bottom at (0, 0.5, 0), and its gap is 7.9683 − 3.5617 = 4.407 eV. The least direct gap is 4.500 eV, at (0, 0.5, 0).

A semilocal functional tends to make gaps too narrow, so the levels were calculated again in the hybrid HSE06. A gap needs fewer k-points than a spectrum does. It was run at 500 eV on a 3×3×1 mesh, with the band edges' own points added at no weight where the mesh lacks them. r²SCAN was run first with the same settings and no rVV10, to give the starting orbitals and a gap to compare with.

```
 k-point     1 :       0.0000    0.0000    0.0000
  band No.  band energies     occupation
    103       3.5051      2.00000
    104       3.5805      2.00000
    105       8.2792      0.00000
    106       8.6299      0.00000
 k-point     6 :       0.0000    0.5000    0.0000
  band No.  band energies     occupation
    103       3.4065      2.00000
    104       3.4872      2.00000
    105       8.0226      0.00000
    106       8.6864      0.00000
```

Its gap is 8.0226 − 3.5805 = 4.442 eV, and its least direct gap among these few points 4.535 eV. The hybrid then took these settings and cycles.

```
ENCUT = 500
NBANDS = 144
GGA = PE
LHFCALC = True
HFSCREEN = 0.20787
PRECFOCK = Fast
```

```
       N       E                     dE             d eps       ncg     rms          rms(c)
DAV:   1    -0.298433792998E+03   -0.29843E+03   -0.54022E+00  1944   0.960E+00    0.103E+01
DAV:   2    -0.298525312590E+03   -0.91520E-01   -0.59551E-01  2504   0.324E+00    0.156E+01
DAV:   3    -0.298515550790E+03    0.97618E-02   -0.40841E-02  2856   0.681E-01    0.128E+01
DAV:   4    -0.298505646732E+03    0.99041E-02   -0.47546E-03  2496   0.279E-01    0.979E+00
DAV:   5    -0.298500603381E+03    0.50434E-02   -0.35771E-03  2152   0.168E-01    0.736E+00
DAV:   6    -0.298498378255E+03    0.22251E-02   -0.21953E-03  1880   0.121E-01    0.555E+00
DAV:   7    -0.298497458176E+03    0.92008E-03   -0.16475E-03  1880   0.112E-01    0.417E+00
DAV:   8    -0.298497085722E+03    0.37245E-03   -0.63728E-04  1544   0.990E-02    0.314E+00
DAV:   9    -0.298496933333E+03    0.15239E-03   -0.47581E-04  1432   0.105E-01
   1 F= -.29849693E+03 E0= -.29849693E+03  d E =-.760511E-16
```

These are its levels at every point that was run.

```
 k-point     1 :       0.0000    0.0000    0.0000
  band No.  band energies     occupation
    103       2.7638      2.00000
    104       2.8359      2.00000
    105       8.5102      0.00000
    106       8.9994      0.00000
 k-point     2 :       0.3333    0.0000    0.0000
  band No.  band energies     occupation
    103       2.5435      2.00000
    104       2.5777      2.00000
    105       9.1020      0.00000
    106       9.1817      0.00000
 k-point     3 :       0.0000    0.3333    0.0000
  band No.  band energies     occupation
    103       2.6379      2.00000
    104       2.6747      2.00000
    105       8.3322      0.00000
    106       8.9052      0.00000
 k-point     4 :       0.3333    0.3333    0.0000
  band No.  band energies     occupation
    103       2.6193      2.00000
    104       2.6664      2.00000
    105       8.6329      0.00000
    106       9.0125      0.00000
 k-point     5 :      -0.3333    0.3333    0.0000
  band No.  band energies     occupation
    103       2.5597      2.00000
    104       2.6316      2.00000
    105       8.7399      0.00000
    106       9.0486      0.00000
 k-point     6 :       0.0000    0.5000    0.0000
  band No.  band energies     occupation
    103       2.6445      2.00000
    104       2.7220      2.00000
    105       8.2086      0.00000
    106       8.9788      0.00000
```

The valence top lies at Γ and the conduction bottom at (0, 0.5, 0), so the gap is 8.2086 − 2.8359 = 5.373 eV. Among these points the least direct gap is 5.487 eV, at (0, 0.5, 0). At the same settings the hybrid thus changes the gap by +0.931 eV. Those settings, with no rVV10, a lower cutoff and fewer points, take the gap from r²SCAN+rVV10's 4.407 to 4.442 eV, which no error bar here covers. Against the gap of the spectrum's own bands, HSE06's lies 5.3727 − 4.4066 = 0.9661 eV higher. Moving all their empty levels up by that puts their least direct gap at 4.500 + 0.966 = 5.47 eV.

For an error bar both were run again on a 2×2×1 mesh. First r²SCAN, then HSE06:

```
 k-point     1 :       0.0000    0.0000    0.0000
  band No.  band energies     occupation
    103       3.5077      2.00000
    104       3.5839      2.00000
    105       8.2797      0.00000
    106       8.6305      0.00000
 k-point     3 :       0.0000    0.5000    0.0000
  band No.  band energies     occupation
    103       3.4098      2.00000
    104       3.4903      2.00000
    105       8.0232      0.00000
    106       8.6870      0.00000
```

```
 k-point     1 :       0.0000    0.0000    0.0000
  band No.  band energies     occupation
    103       2.7626      2.00000
    104       2.8349      2.00000
    105       8.5136      0.00000
    106       9.0010      0.00000
 k-point     3 :       0.0000    0.5000    0.0000
  band No.  band energies     occupation
    103       2.6443      2.00000
    104       2.7227      2.00000
    105       8.2100      0.00000
    106       8.9797      0.00000
```

Here the gaps are 8.0232 − 3.5839 = 4.439 eV and 8.2100 − 2.8349 = 5.375 eV, so the hybrid's change is +0.936 eV. HSE06's gaps on the two meshes differ by |5.3727 − 5.3751| = 0.0024 eV.

Heavy atoms' orbitals make up part of the band edges, so r²SCAN was also run with spinors and spin–orbit coupling, self-consistently on a 2×2×1 mesh with the band edges' own points added. Without the coupling it gave edges that are already printed above. These are the edges with it, where each level holds one electron.

```
 k-point     1 :       0.0000    0.0000    0.0000
  band No.  band energies     occupation
    205       3.5608      1.00000
    206       3.5608      1.00000
    207       3.6159      1.00000
    208       3.6159      1.00000
    209       8.2645      0.00000
    210       8.2645      0.00000
    211       8.5945      0.00000
    212       8.5945      0.00000
 k-point     3 :       0.0000    0.5000    0.0000
  band No.  band energies     occupation
    205       3.4566      1.00000
    206       3.4566      1.00000
    207       3.5900      1.00000
    208       3.5900      1.00000
    209       8.0043      0.00000
    210       8.0043      0.00000
    211       8.6623      0.00000
    212       8.6623      0.00000
```

The gap goes from 8.0232 − 3.5839 = 4.439 eV to 8.0043 − 3.6159 = 4.388 eV, a change of -0.051 eV. Added to HSE06's gap, that gives 5.32 eV. The spectrum below leaves the coupling out.

#### Which transitions are allowed

A transition's oscillator strength along an axis is f = ΔE |r|² / (ħ²/2m), with r the dipole between its two states, read from VASP's file WAVEDER. It is added up over degenerate levels, for one spin. ħ²/2m is 3.810 eV Å². Here and below, physical constants are CODATA's. V1 is the highest filled band and C1 the lowest empty one. Here a transition counts as allowed if f reaches 0.05 along some axis, as forbidden if it stays under 0.001, and as weak in between. These are the lowest at the points of the further run, among those from at most the 11 highest filled bands to at most the 7 lowest empty ones, with r²SCAN+rVV10's own energies.

At (0, 0.4, 0.333):

| ΔE (eV) | From | To | r² along x, y, z (Å²) | f along x | f along y | f along z | Kind |
| --- | --- | --- | --- | --- | --- | --- | --- |
| 4.564 | V1 (O p 90%) | C1 (Sr d 38%, Th d 34% and Th f 12%) | 0.0012, 0.0000, 0.0001 | 0.0015 | 0.0000 | 0.0001 | weak |
| 4.615 | V2 (O p 89%) | C1 (Sr d 38%, Th d 34% and Th f 12%) | 0.0101, 0.0011, 0.0021 | 0.0123 | 0.0013 | 0.0026 | weak |
| 4.765 | V3 (O p 88%) | C1 (Sr d 38%, Th d 34% and Th f 12%) | 0.0032, 0.0000, 0.0010 | 0.0040 | 0.0001 | 0.0013 | weak |
| 4.772 | V4 (O p 89%) | C1 (Sr d 38%, Th d 34% and Th f 12%) | 0.0000, 0.0007, 0.0023 | 0.0000 | 0.0009 | 0.0028 | weak |
| 4.822 | V5 (O p 88%) | C1 (Sr d 38%, Th d 34% and Th f 12%) | 0.0019, 0.0015, 0.0006 | 0.0024 | 0.0019 | 0.0007 | weak |
| 4.877 | V6 (O p 87%) | C1 (Sr d 38%, Th d 34% and Th f 12%) | 0.0010, 0.0022, 0.0018 | 0.0013 | 0.0028 | 0.0023 | weak |
| 4.957 | V7 (O p 87%) | C1 (Sr d 38%, Th d 34% and Th f 12%) | 0.0032, 0.0006, 0.0010 | 0.0041 | 0.0008 | 0.0013 | weak |
| 5.039 | V8 (O p 92%) | C1 (Sr d 38%, Th d 34% and Th f 12%) | 0.0062, 0.0004, 0.0136 | 0.0082 | 0.0006 | 0.0180 | weak |
| 5.060 | V9 (O p 88%) | C1 (Sr d 38%, Th d 34% and Th f 12%) | 0.0215, 0.0005, 0.0048 | 0.0286 | 0.0007 | 0.0064 | weak |
| 5.073 | V1 (O p 90%) | C2 (Th d 34%, Sr d 23%, Th f 22% and O p 16%) | 0.0013, 0.0147, 0.0004 | 0.0017 | 0.0196 | 0.0006 | weak |
| 5.086 | V10 (O p 88%) | C1 (Sr d 38%, Th d 34% and Th f 12%) | 0.0158, 0.0412, 0.0071 | 0.0211 | 0.0550 | 0.0095 | allowed |
| 5.108 | V11 (O p 88%) | C1 (Sr d 38%, Th d 34% and Th f 12%) | 0.0002, 0.0021, 0.0170 | 0.0003 | 0.0028 | 0.0228 | weak |

At Γ:

| ΔE (eV) | From | To | r² along x, y, z (Å²) | f along x | f along y | f along z | Kind |
| --- | --- | --- | --- | --- | --- | --- | --- |
| 4.644 | V1 (O p 89%) | C1 (Th f 33%, O s 13%, Sr s 12% and Th d 12%) | 0.1342, 0.0825, 0.0077 | 0.1636 | 0.1006 | 0.0094 | allowed |
| 4.717 | V2 (O p 88%) | C1 (Th f 33%, O s 13%, Sr s 12% and Th d 12%) | 0.1315, 0.0732, 0.0018 | 0.1628 | 0.0907 | 0.0022 | allowed |
| 4.924 | V3 (O p 89%) | C1 (Th f 33%, O s 13%, Sr s 12% and Th d 12%) | 0.0000, 0.0000, 0.0000 | 0.0000 | 0.0000 | 0.0000 | forbidden |
| 4.959 | V4 (O p 88%) | C1 (Th f 33%, O s 13%, Sr s 12% and Th d 12%) | 0.0000, 0.0000, 0.0000 | 0.0000 | 0.0000 | 0.0000 | forbidden |
| 5.021 | V1 (O p 89%) | C2 (Th f 43%, Th d 21%, O p 15% and Sr d 14%) | 0.0000, 0.0010, 0.0046 | 0.0000 | 0.0013 | 0.0061 | weak |
| 5.039 | V5 (O p 88%) | C1 (Th f 33%, O s 13%, Sr s 12% and Th d 12%) | 0.0000, 0.0000, 0.0000 | 0.0000 | 0.0000 | 0.0000 | forbidden |
| 5.095 | V2 (O p 88%) | C2 (Th f 43%, Th d 21%, O p 15% and Sr d 14%) | 0.0296, 0.0211, 0.0025 | 0.0396 | 0.0283 | 0.0034 | weak |
| 5.154 | V1 (O p 89%) | C3 (Th f 37%, Sr d 26%, Th d 16% and O p 14%) | 0.0000, 0.0000, 0.0000 | 0.0000 | 0.0000 | 0.0000 | forbidden |
| 5.157 | V6 (O p 87%) | C1 (Th f 33%, O s 13%, Sr s 12% and Th d 12%) | 0.0537, 0.0762, 0.2700 | 0.0727 | 0.1031 | 0.3655 | allowed |
| 5.190 | V7 (O p 89%) | C1 (Th f 33%, O s 13%, Sr s 12% and Th d 12%) | 0.0000, 0.0000, 0.0000 | 0.0000 | 0.0000 | 0.0000 | forbidden |
| 5.195 | V8 (O p 86%) | C1 (Th f 33%, O s 13%, Sr s 12% and Th d 12%) | 0.0938, 0.0739, 0.2185 | 0.1279 | 0.1007 | 0.2979 | allowed |
| 5.227 | V2 (O p 88%) | C3 (Th f 37%, Sr d 26%, Th d 16% and O p 14%) | 0.0000, 0.0000, 0.0000 | 0.0000 | 0.0000 | 0.0000 | forbidden |

At (0, 0.5, 0):

| ΔE (eV) | From | To | r² along x, y, z (Å²) | f along x | f along y | f along z | Kind |
| --- | --- | --- | --- | --- | --- | --- | --- |
| 4.500 | V1 (O p 90%) | C1 (Sr d 39% and Th d 37%) | 0.0000, 0.0000, 0.0000 | 0.0000 | 0.0000 | 0.0000 | forbidden |
| 4.581 | V2 (O p 89%) | C1 (Sr d 39% and Th d 37%) | 0.0128, 0.0017, 0.0013 | 0.0154 | 0.0020 | 0.0016 | weak |
| 4.730 | V3 (O p 89%) | C1 (Sr d 39% and Th d 37%) | 0.0000, 0.0000, 0.0000 | 0.0000 | 0.0000 | 0.0000 | forbidden |
| 4.758 | V4 (O p 88%) | C1 (Sr d 39% and Th d 37%) | 0.0031, 0.0020, 0.0000 | 0.0039 | 0.0025 | 0.0000 | weak |
| 4.784 | V5 (O p 89%) | C1 (Sr d 39% and Th d 37%) | 0.0000, 0.0000, 0.0000 | 0.0000 | 0.0000 | 0.0000 | forbidden |
| 4.822 | V6 (O p 87%) | C1 (Sr d 39% and Th d 37%) | 0.0016, 0.0002, 0.0127 | 0.0020 | 0.0003 | 0.0160 | weak |
| 4.940 | V7 (O p 85%) | C1 (Sr d 39% and Th d 37%) | 0.0000, 0.0000, 0.0000 | 0.0000 | 0.0000 | 0.0000 | forbidden |
| 4.978 | V8 (O p 90%) | C1 (Sr d 39% and Th d 37%) | 0.0000, 0.0000, 0.0000 | 0.0000 | 0.0000 | 0.0000 | forbidden |
| 4.997 | V9 (O p 91%) | C1 (Sr d 39% and Th d 37%) | 0.0287, 0.0090, 0.0002 | 0.0376 | 0.0118 | 0.0003 | weak |
| 5.100 | V10 (O p 90%) | C1 (Sr d 39% and Th d 37%) | 0.0000, 0.0000, 0.0000 | 0.0000 | 0.0000 | 0.0000 | forbidden |
| 5.123 | V11 (O p 84%) | C1 (Sr d 39% and Th d 37%) | 0.0075, 0.0651, 0.0025 | 0.0100 | 0.0876 | 0.0034 | allowed |
| 5.167 | V1 (O p 90%) | C2 (Th f 43% and Sr d 34%) | 0.0029, 0.0027, 0.0015 | 0.0039 | 0.0036 | 0.0020 | weak |

The lowest transition, at (0, 0.5, 0), goes from O p 90% to Sr d 39% and Th d 37%. It is forbidden. The lowest allowed one at the points listed lies 0.144 eV higher, at Γ.

#### The spectrum

These are rows of VASP's imaginary part, every 0.1 eV and then every 0.5, on the 5×5×3 mesh, from just under the gap, before any shift.

```
  frequency dependent IMAGINARY DIELECTRIC FUNCTION (independent particle, no local field effects) density-density
     E(ev)      X         Y         Z        XY        YZ        ZX
    4.200000    0.000000    0.000000    0.000000    0.000000    0.000000    0.000000
    4.300000    0.000000    0.000000    0.000000    0.000000    0.000000    0.000000
    4.400000    0.000000    0.000000    0.000000    0.000000    0.000000    0.000000
    4.500000    0.000000    0.000000    0.000000    0.000000    0.000000    0.000000
    4.600000    0.009474    0.001353    0.001037    0.000261   -0.000495   -0.000470
    4.700000    0.061036    0.027612    0.010830   -0.017516   -0.004357    0.002832
    4.800000    0.147837    0.100058    0.038466   -0.086820   -0.002835    0.021029
    4.900000    0.132189    0.105849    0.070878   -0.073120    0.002822    0.023126
    5.000000    0.188316    0.139082    0.133601   -0.071598   -0.005927    0.032155
    5.100000    0.428858    0.327829    0.282646   -0.140136   -0.023753    0.078293
    5.200000    0.480392    0.366411    0.463009   -0.098712    0.055326    0.029429
    5.300000    0.646085    0.482550    0.690713   -0.051532    0.031118    0.009467
    5.400000    0.955379    0.687317    0.718845   -0.146623   -0.001242    0.041981
    5.500000    1.263727    0.854728    0.914027   -0.037446   -0.060341   -0.005673
    5.600000    1.545332    1.029994    0.923942    0.129269   -0.024064   -0.035584
    5.700000    1.570860    1.599678    0.973037    0.255457   -0.076998    0.061061
    5.800000    1.712665    1.815242    1.079794    0.023435   -0.091507    0.011809
    5.900000    2.255406    1.925488    1.413941    0.156312   -0.394232   -0.060238
    6.000000    2.934411    2.842831    1.621964   -0.017543   -0.100022   -0.034562
    6.100000    3.831611    3.152084    1.977436   -0.087232   -0.003653    0.005803
    6.200000    4.289234    3.845797    2.255982    0.192332   -0.136503   -0.003057
    6.300000    4.216519    3.959249    2.606059    0.119432   -0.074106   -0.363074
    6.400000    4.937956    4.229963    2.838288   -0.015094   -0.015674   -0.378968
    6.500000    5.622691    4.504379    3.037446    0.238006   -0.089614   -0.292304
    6.600000    5.599583    4.433152    3.703264    0.236191   -0.213632   -0.099712
    6.700000    5.712764    4.978992    3.969091    0.201236   -0.059159    0.064298
    6.800000    5.515360    5.264354    4.735416    0.072385   -0.033062   -0.085486
    6.900000    5.021205    5.491627    5.270941    0.118815    0.191927   -0.125947
    7.000000    4.938562    5.359932    5.417800    0.028261   -0.121262    0.177105
    7.100000    4.384881    5.783386    5.375934    0.136826   -0.132008    0.131681
    7.200000    4.284449    5.332068    5.618214    0.323779    0.332101    0.247319
    7.300000    4.288647    5.478605    5.946775    0.353411    0.089984    0.338394
    7.400000    4.196956    4.961466    6.007207    0.441429    0.292931    0.194728
    7.500000    4.092021    4.808601    5.824202    0.108693    0.038855    0.167819
    7.600000    4.289942    5.257867    5.588252    0.617888    0.090215    0.238831
    7.700000    4.184156    4.782140    5.665786    0.331307    0.213066   -0.002114
    7.800000    4.536585    4.428534    5.779282    0.221407    0.172116   -0.066845
    7.900000    4.128019    4.425735    5.517965    0.298813    0.202813   -0.063466
    8.000000    4.398406    4.252557    5.530896    0.202721    0.185923    0.093672
    8.100000    4.065086    4.109873    5.115643    0.092926    0.074246    0.160637
    8.200000    4.079724    4.215318    4.840272   -0.084891    0.165912   -0.051922
    8.300000    4.127794    4.462815    4.720345   -0.063479    0.146735    0.255029
    8.400000    3.988041    4.475515    4.481624    0.163470    0.056638    0.013112
    8.500000    3.722448    4.570394    4.425763    0.010790    0.216969    0.185274
    8.600000    3.772571    3.845628    3.889863   -0.028451    0.092834    0.002078
    8.700000    4.476033    4.372195    4.298212   -0.007809   -0.069446    0.191420
    8.800000    4.009458    4.246483    4.068891   -0.169874    0.157765    0.276550
    8.900000    4.183551    4.324097    4.407476   -0.086662    0.272248    0.280255
    9.000000    3.772440    4.066834    4.285416    0.041991    0.152392    0.240633
    9.100000    4.101556    4.394951    4.381939   -0.169016    0.035617    0.503880
    9.200000    3.959692    4.167163    3.947261   -0.046754    0.140218    0.294354
    9.300000    3.931386    4.179637    4.136785   -0.344793   -0.082184    0.300531
    9.400000    3.840714    4.123001    4.655731   -0.367318    0.129933    0.238307
    9.500000    3.807662    4.268267    4.510699   -0.199933   -0.053310    0.236728
    9.600000    3.913809    3.969597    4.661643   -0.205562    0.092397    0.285247
    9.700000    3.820930    4.076796    4.624509   -0.174950    0.063919   -0.027080
    9.800000    3.882479    4.123790    4.633319    0.044515    0.270906    0.077153
    9.900000    4.076777    4.407246    4.510211   -0.316623   -0.035312   -0.042248
   10.000000    3.936457    4.154165    4.395545   -0.149679    0.013094    0.079631
   10.100000    4.146975    4.235347    4.423847   -0.376967    0.140283   -0.096676
   10.200000    4.041335    4.172473    4.342552   -0.351840    0.254661   -0.132614
   10.300000    4.131800    4.160769    4.338003   -0.297482    0.002571   -0.069504
   10.400000    4.025363    4.360937    4.125778   -0.386052   -0.072928   -0.174491
   10.500000    3.675092    4.166008    4.108490   -0.440195   -0.231100   -0.346472
   10.600000    3.629038    3.923679    3.787209   -0.514075   -0.085466   -0.253227
   10.700000    3.378547    3.984209    3.729849   -0.533788    0.028909   -0.329056
   10.800000    3.269595    3.748179    3.989340   -0.516052   -0.112240   -0.221915
   10.900000    3.587952    3.488557    3.750137   -0.379401    0.108207   -0.295265
   11.000000    3.178884    3.659809    3.638655   -0.608884    0.252879   -0.114945
   11.100000    2.811802    3.396135    3.733868   -0.293467    0.231930   -0.120366
   11.200000    2.882922    3.119574    3.789748   -0.346852    0.082634   -0.251086
   11.300000    2.702266    2.943223    3.526835   -0.229518    0.121440   -0.221020
   11.400000    2.794140    3.017152    3.513169   -0.145190    0.167681   -0.154035
   11.500000    2.685486    2.716946    3.234949   -0.315516    0.057852    0.041019
   11.600000    2.704034    2.656662    3.293840   -0.294907    0.048525   -0.086931
   11.700000    2.619125    2.503268    3.085584   -0.176483    0.077190   -0.118398
   11.800000    2.530408    2.525875    2.921557   -0.263776   -0.011913   -0.013067
   11.900000    2.758936    2.420227    2.868331   -0.220585    0.176661    0.062914
   12.000000    2.711227    2.444474    2.730706   -0.288480    0.060997   -0.114995
   12.100000    2.493727    2.476659    2.548083   -0.169932    0.077394   -0.017807
   12.200000    2.388263    2.266760    2.497260   -0.096801    0.005916   -0.051460
   12.300000    2.390656    2.263772    2.755932   -0.084985   -0.063821   -0.101225
   12.400000    2.039034    2.318714    2.431217   -0.075896   -0.007814   -0.073313
   12.500000    1.892936    2.155638    2.292418   -0.131493    0.021607    0.049431
   12.600000    1.885320    2.124137    2.401181   -0.018035   -0.034817    0.047105
   12.700000    1.842079    2.083460    2.151232   -0.019835    0.088234    0.064641
   12.800000    1.650962    1.912981    2.190422    0.014028    0.020591    0.075719
   12.900000    1.654197    1.776170    2.201419   -0.033633    0.022210   -0.016357
   13.000000    1.683371    1.810144    2.120833   -0.002683   -0.031218    0.022483
   13.100000    1.576548    1.681572    2.282001    0.058804   -0.068821    0.082791
   13.200000    1.577692    1.564933    2.151436    0.077066   -0.048780    0.021206
   13.300000    1.579488    1.499460    1.957485    0.111594   -0.039097   -0.014743
   13.400000    1.427111    1.432773    1.838050    0.131729   -0.051647    0.042170
   13.500000    1.398772    1.435902    1.669552    0.080585   -0.098052   -0.023914
   13.600000    1.305574    1.443238    1.811132    0.107208   -0.013927   -0.018586
   13.700000    1.321663    1.496702    1.720827    0.153125   -0.050679   -0.004527
   13.800000    1.353808    1.328791    1.510749    0.100882   -0.056527   -0.005528
   13.900000    1.372447    1.393407    1.557593    0.063976   -0.032108   -0.021281
   14.000000    1.421673    1.417153    1.493762   -0.002360   -0.027521   -0.006253
   14.100000    1.502843    1.338068    1.373486   -0.049936   -0.057498    0.056221
   14.200000    1.419015    1.246854    1.264589    0.017038    0.049567    0.016091
   14.300000    1.424558    1.295579    1.215288    0.046721    0.024420    0.075207
   14.400000    1.399052    1.240128    1.174038    0.030544   -0.038954    0.007738
   14.500000    1.278106    1.147848    1.165025    0.034513   -0.034982    0.018306
   15.000000    1.207324    1.043999    1.136447    0.038075   -0.001197   -0.025401
   15.500000    1.185178    1.071630    1.138539    0.059297    0.010672   -0.019934
   16.000000    1.173234    1.148925    1.063828   -0.003766    0.004724    0.036451
   16.500000    1.167304    1.154012    1.097381   -0.031832    0.034397   -0.130150
   17.000000    1.159263    1.172068    1.085200    0.045566   -0.025206   -0.067121
   17.500000    0.975473    1.154420    1.139438    0.060093   -0.026119   -0.006198
   18.000000    0.971855    1.262003    1.267814    0.113473   -0.060151   -0.041223
   18.500000    1.048432    1.357791    1.184606    0.212113   -0.117870   -0.048377
   19.000000    1.401975    1.433776    1.191749    0.225190   -0.030420   -0.073051
   19.500000    1.656617    1.508165    1.620936    0.291510    0.012992    0.032830
   20.000000    1.993304    1.927009    1.642406    0.095155    0.038715   -0.047304
   20.500000    1.999365    1.999342    1.609625   -0.036733   -0.149852    0.033625
   21.000000    1.864354    1.691321    1.556870    0.019317    0.001667    0.088198
   21.500000    1.542219    1.441415    1.401751    0.095870   -0.099805   -0.009685
   22.000000    1.473845    1.356397    1.298157    0.141902    0.000850   -0.012604
```

Every transition under 30 eV was moved up by the 0.966 eV that brings the gap to HSE06's, with its dipole kept, and ε₁ was found again. That takes the mean static permittivity from 3.74 to 3.49, with principal values from 3.46 to 3.52.

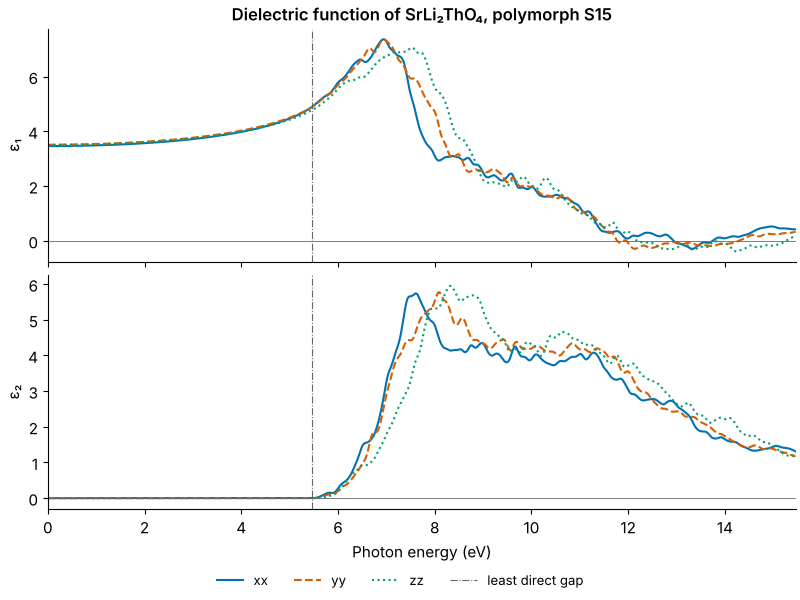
The real (top) and imaginary (bottom) diagonal parts of the dielectric tensor from independent transitions in r²SCAN+rVV10, moved up by 0.97 eV to HSE06's gap, smoothed by 0.05 eV.

The table gives the tensor that results, in the axes above, each value as a mean over 0.02 eV. The complex index is n + ik = √ε, the absorption coefficient is α = 4πk/λ, and the reflectance face on is |(√ε − 1)/(√ε + 1)|². In the table n, k and α are those of the mean of the tensor's diagonal, and R is the mean over its three principal polarisations.

| Energy (eV) | ε₁ xx | ε₁ yy | ε₁ zz | ε₁ xy | ε₁ xz | ε₁ yz | ε₂ xx | ε₂ yy | ε₂ zz | ε₂ xy | ε₂ xz | ε₂ yz | n | k | α (1/µm) | R (%) |
| --- | --- | --- | --- | --- | --- | --- | --- | --- | --- | --- | --- | --- | --- | --- | --- | --- |
| 0.0 | 3.46 | 3.51 | 3.50 | 0.00 | 0.01 | 0.01 | 0.00 | 0.00 | 0.00 | 0.00 | 0.00 | 0.00 | 1.869 | 0.000 | 0.00 | 9.2 |
| 0.5 | 3.47 | 3.52 | 3.51 | 0.00 | 0.01 | 0.01 | 0.00 | 0.00 | 0.00 | 0.00 | 0.00 | 0.00 | 1.870 | 0.000 | 0.00 | 9.2 |
| 1.0 | 3.49 | 3.54 | 3.53 | 0.00 | 0.01 | 0.01 | 0.00 | 0.00 | 0.00 | 0.00 | 0.00 | 0.00 | 1.875 | 0.000 | 0.00 | 9.3 |
| 1.5 | 3.52 | 3.57 | 3.56 | 0.00 | 0.01 | 0.01 | 0.00 | 0.00 | 0.00 | 0.00 | 0.00 | 0.00 | 1.884 | 0.000 | 0.00 | 9.4 |
| 2.0 | 3.57 | 3.62 | 3.60 | 0.00 | 0.01 | 0.01 | 0.00 | 0.00 | 0.00 | 0.00 | 0.00 | 0.00 | 1.896 | 0.000 | 0.00 | 9.6 |
| 2.5 | 3.63 | 3.68 | 3.67 | 0.00 | 0.01 | 0.01 | 0.00 | 0.00 | 0.00 | 0.00 | 0.00 | 0.00 | 1.913 | 0.000 | 0.00 | 9.8 |
| 3.0 | 3.72 | 3.77 | 3.75 | 0.00 | 0.01 | 0.01 | 0.00 | 0.00 | 0.00 | 0.00 | 0.00 | 0.00 | 1.935 | 0.000 | 0.00 | 10.1 |
| 3.5 | 3.83 | 3.88 | 3.85 | 0.00 | 0.01 | 0.01 | 0.00 | 0.00 | 0.00 | 0.00 | 0.00 | 0.00 | 1.963 | 0.000 | 0.00 | 10.6 |
| 4.0 | 3.98 | 4.03 | 3.99 | 0.00 | 0.01 | 0.01 | 0.00 | 0.00 | 0.00 | 0.00 | 0.00 | 0.00 | 2.000 | 0.000 | 0.00 | 11.1 |
| 4.5 | 4.18 | 4.22 | 4.17 | 0.00 | 0.01 | 0.01 | 0.00 | 0.00 | 0.00 | 0.00 | 0.00 | 0.00 | 2.048 | 0.000 | 0.00 | 11.8 |
| 4.6 | 4.23 | 4.27 | 4.22 | 0.00 | 0.01 | 0.01 | 0.00 | 0.00 | 0.00 | 0.00 | 0.00 | 0.00 | 2.059 | 0.000 | 0.00 | 12.0 |
| 4.7 | 4.28 | 4.32 | 4.26 | 0.00 | 0.01 | 0.01 | 0.00 | 0.00 | 0.00 | 0.00 | 0.00 | 0.00 | 2.071 | 0.000 | 0.00 | 12.2 |
| 4.8 | 4.34 | 4.38 | 4.31 | 0.00 | 0.01 | 0.01 | 0.00 | 0.00 | 0.00 | 0.00 | 0.00 | 0.00 | 2.084 | 0.000 | 0.00 | 12.4 |
| 4.9 | 4.40 | 4.43 | 4.37 | 0.00 | 0.01 | 0.01 | 0.00 | 0.00 | 0.00 | 0.00 | 0.00 | 0.00 | 2.098 | 0.000 | 0.00 | 12.6 |
| 5.0 | 4.47 | 4.50 | 4.43 | -0.01 | 0.01 | 0.01 | 0.00 | 0.00 | 0.00 | 0.00 | 0.00 | 0.00 | 2.113 | 0.000 | 0.00 | 12.8 |
| 5.1 | 4.54 | 4.57 | 4.49 | -0.01 | 0.02 | 0.01 | 0.00 | 0.00 | 0.00 | 0.00 | 0.00 | 0.00 | 2.129 | 0.000 | 0.00 | 13.0 |
| 5.2 | 4.62 | 4.64 | 4.56 | -0.01 | 0.02 | 0.01 | 0.00 | 0.00 | 0.00 | 0.00 | 0.00 | 0.00 | 2.147 | 0.000 | 0.00 | 13.3 |
| 5.3 | 4.71 | 4.73 | 4.63 | -0.01 | 0.02 | 0.01 | 0.00 | 0.00 | 0.00 | 0.00 | 0.00 | 0.00 | 2.166 | 0.000 | 0.00 | 13.6 |
| 5.4 | 4.82 | 4.82 | 4.72 | -0.01 | 0.02 | 0.00 | 0.00 | 0.00 | 0.00 | 0.00 | 0.00 | 0.00 | 2.188 | 0.000 | 0.00 | 13.9 |
| 5.5 | 4.94 | 4.93 | 4.81 | -0.02 | 0.02 | 0.00 | 0.00 | 0.00 | 0.00 | 0.00 | 0.00 | 0.00 | 2.212 | 0.000 | 0.00 | 14.2 |
| 5.6 | 5.10 | 5.06 | 4.92 | -0.04 | 0.03 | 0.00 | 0.03 | 0.00 | 0.00 | 0.00 | 0.00 | 0.00 | 2.242 | 0.003 | 0.15 | 14.7 |
| 5.7 | 5.25 | 5.22 | 5.05 | -0.07 | 0.04 | 0.00 | 0.09 | 0.05 | 0.02 | -0.05 | 0.01 | -0.01 | 2.275 | 0.012 | 0.68 | 15.2 |
| 5.8 | 5.35 | 5.33 | 5.20 | -0.02 | 0.03 | 0.01 | 0.17 | 0.11 | 0.05 | -0.10 | 0.03 | 0.00 | 2.300 | 0.025 | 1.45 | 15.5 |
| 5.9 | 5.51 | 5.48 | 5.35 | 0.01 | 0.03 | 0.00 | 0.12 | 0.10 | 0.09 | -0.06 | 0.02 | 0.01 | 2.334 | 0.022 | 1.30 | 16.0 |
| 6.0 | 5.80 | 5.73 | 5.56 | -0.02 | 0.04 | -0.01 | 0.26 | 0.19 | 0.17 | -0.10 | 0.05 | -0.02 | 2.387 | 0.043 | 2.59 | 16.8 |
| 6.1 | 5.88 | 5.83 | 5.72 | 0.08 | -0.02 | 0.04 | 0.45 | 0.34 | 0.35 | -0.12 | 0.07 | 0.01 | 2.412 | 0.078 | 4.83 | 17.2 |
| 6.2 | 6.12 | 6.03 | 5.85 | 0.10 | -0.03 | -0.03 | 0.52 | 0.39 | 0.52 | -0.09 | 0.03 | 0.04 | 2.452 | 0.097 | 6.12 | 17.8 |
| 6.3 | 6.41 | 6.27 | 5.83 | 0.07 | -0.01 | -0.06 | 0.74 | 0.58 | 0.71 | -0.06 | 0.05 | 0.04 | 2.488 | 0.135 | 8.64 | 18.3 |
| 6.4 | 6.55 | 6.43 | 5.96 | 0.17 | -0.05 | -0.11 | 1.07 | 0.70 | 0.74 | -0.16 | 0.05 | -0.01 | 2.518 | 0.166 | 10.77 | 18.8 |
| 6.5 | 6.63 | 6.65 | 5.96 | 0.28 | -0.06 | -0.01 | 1.59 | 1.01 | 0.95 | 0.02 | -0.04 | -0.08 | 2.543 | 0.233 | 15.35 | 19.3 |
| 6.6 | 6.52 | 6.98 | 6.06 | 0.22 | 0.01 | -0.06 | 1.49 | 1.13 | 0.87 | 0.19 | -0.03 | 0.00 | 2.564 | 0.227 | 15.21 | 19.6 |
| 6.7 | 6.75 | 7.02 | 6.28 | -0.06 | -0.03 | -0.12 | 1.68 | 1.94 | 1.04 | 0.17 | 0.04 | -0.11 | 2.602 | 0.298 | 20.24 | 20.3 |
| 6.8 | 7.12 | 6.89 | 6.54 | 0.08 | -0.08 | -0.13 | 1.95 | 1.75 | 1.20 | 0.06 | 0.03 | -0.12 | 2.635 | 0.310 | 21.35 | 20.8 |
| 6.9 | 7.37 | 7.39 | 6.63 | -0.06 | 0.00 | 0.09 | 2.46 | 2.26 | 1.49 | 0.05 | 0.03 | -0.42 | 2.698 | 0.384 | 26.84 | 21.9 |
| 7.0 | 7.45 | 7.33 | 6.84 | 0.00 | -0.08 | 0.21 | 3.39 | 3.00 | 1.84 | -0.18 | -0.01 | -0.16 | 2.732 | 0.502 | 35.63 | 23.0 |
| 7.1 | 6.89 | 7.18 | 6.81 | 0.24 | -0.11 | 0.09 | 3.47 | 3.37 | 1.99 | 0.03 | -0.02 | -0.05 | 2.694 | 0.547 | 39.36 | 22.8 |
| 7.2 | 6.80 | 6.88 | 6.97 | 0.16 | -0.29 | 0.10 | 4.08 | 3.78 | 2.37 | 0.24 | -0.12 | -0.13 | 2.699 | 0.631 | 46.06 | 23.4 |
| 7.3 | 6.81 | 6.58 | 6.86 | -0.01 | -0.10 | 0.16 | 4.61 | 3.90 | 2.62 | 0.01 | -0.47 | 0.03 | 2.688 | 0.690 | 51.05 | 23.7 |
| 7.4 | 6.47 | 6.28 | 6.89 | 0.16 | 0.21 | 0.09 | 5.72 | 4.48 | 3.06 | 0.00 | -0.36 | -0.11 | 2.687 | 0.822 | 61.66 | 24.9 |
| 7.5 | 5.35 | 5.87 | 7.16 | 0.20 | 0.32 | 0.07 | 5.69 | 4.38 | 3.22 | 0.31 | -0.14 | -0.07 | 2.616 | 0.846 | 64.32 | 24.5 |
| 7.6 | 4.84 | 6.03 | 6.96 | 0.10 | 0.39 | 0.19 | 5.91 | 4.65 | 3.91 | 0.03 | -0.04 | -0.20 | 2.608 | 0.925 | 71.25 | 25.2 |
| 7.7 | 4.00 | 5.69 | 6.94 | 0.02 | 0.19 | 0.25 | 5.55 | 5.01 | 4.03 | 0.28 | 0.13 | -0.06 | 2.541 | 0.957 | 74.70 | 25.0 |
| 7.8 | 3.60 | 5.19 | 6.66 | -0.04 | 0.23 | 0.32 | 5.28 | 5.09 | 4.87 | 0.17 | 0.00 | -0.01 | 2.489 | 1.020 | 80.64 | 25.0 |
| 7.9 | 3.44 | 4.90 | 6.12 | -0.09 | 0.38 | 0.10 | 4.95 | 5.32 | 5.36 | 0.05 | 0.03 | 0.04 | 2.440 | 1.068 | 85.48 | 25.0 |
| 8.0 | 3.11 | 4.83 | 5.62 | 0.17 | 0.20 | 0.18 | 4.99 | 5.50 | 5.30 | -0.05 | 0.08 | -0.17 | 2.394 | 1.100 | 89.16 | 25.0 |
| 8.1 | 2.97 | 4.09 | 5.48 | 0.22 | 0.19 | 0.50 | 4.43 | 6.01 | 5.13 | 0.15 | 0.20 | 0.04 | 2.329 | 1.115 | 91.51 | 24.6 |
| 8.2 | 3.08 | 3.81 | 5.21 | 0.17 | 0.06 | 0.21 | 4.11 | 5.43 | 5.72 | 0.33 | 0.09 | 0.46 | 2.294 | 1.109 | 92.14 | 23.9 |
| 8.3 | 2.97 | 3.07 | 4.58 | 0.10 | 0.10 | 0.22 | 4.07 | 5.39 | 6.02 | 0.38 | 0.17 | 0.31 | 2.213 | 1.165 | 98.05 | 24.1 |
| 8.4 | 3.09 | 3.03 | 4.02 | -0.16 | 0.00 | -0.11 | 4.19 | 4.87 | 5.79 | 0.41 | 0.25 | 0.22 | 2.165 | 1.143 | 97.30 | 23.4 |
| 8.5 | 3.14 | 3.29 | 3.67 | 0.10 | -0.04 | 0.09 | 4.09 | 4.85 | 5.43 | 0.34 | 0.17 | 0.06 | 2.147 | 1.115 | 96.09 | 22.9 |
| 8.6 | 2.88 | 2.74 | 3.78 | -0.26 | -0.18 | 0.14 | 3.99 | 5.08 | 5.66 | 0.57 | 0.06 | 0.15 | 2.117 | 1.160 | 101.12 | 23.4 |
| 8.7 | 3.12 | 2.53 | 3.39 | -0.43 | -0.14 | 0.08 | 4.03 | 4.59 | 5.51 | 0.27 | 0.04 | 0.16 | 2.074 | 1.135 | 100.10 | 22.8 |
| 8.8 | 2.63 | 2.62 | 2.96 | -0.26 | 0.04 | 0.00 | 4.16 | 4.26 | 5.62 | 0.28 | -0.14 | 0.22 | 2.019 | 1.159 | 103.36 | 22.7 |
| 8.9 | 2.76 | 2.44 | 2.69 | -0.35 | 0.13 | -0.07 | 4.35 | 4.52 | 5.67 | 0.30 | 0.00 | 0.15 | 2.018 | 1.201 | 108.31 | 23.5 |
| 9.0 | 2.51 | 2.69 | 2.15 | -0.42 | 0.09 | -0.02 | 4.46 | 4.29 | 5.08 | 0.15 | 0.13 | 0.13 | 1.958 | 1.177 | 107.35 | 22.8 |
| 9.1 | 2.30 | 2.50 | 2.06 | -0.42 | 0.05 | 0.01 | 4.09 | 4.16 | 4.85 | 0.10 | 0.02 | 0.13 | 1.900 | 1.149 | 106.00 | 22.0 |
| 9.2 | 2.45 | 2.67 | 2.13 | -0.41 | 0.23 | -0.02 | 3.81 | 4.14 | 4.55 | -0.10 | 0.04 | 0.14 | 1.902 | 1.096 | 102.15 | 21.0 |
| 9.3 | 2.29 | 2.52 | 2.07 | -0.23 | 0.06 | -0.07 | 4.03 | 4.39 | 4.53 | 0.00 | 0.16 | -0.07 | 1.894 | 1.139 | 107.35 | 21.7 |
| 9.4 | 2.17 | 2.44 | 2.04 | -0.40 | 0.12 | 0.11 | 3.90 | 4.41 | 4.47 | 0.02 | 0.07 | 0.05 | 1.874 | 1.137 | 108.31 | 21.6 |
| 9.5 | 2.39 | 2.02 | 1.85 | -0.36 | 0.07 | -0.05 | 3.79 | 4.33 | 4.21 | -0.04 | 0.18 | 0.26 | 1.829 | 1.123 | 108.15 | 21.1 |
| 9.6 | 2.65 | 2.54 | 2.41 | -0.36 | 0.21 | -0.12 | 4.11 | 4.17 | 4.13 | -0.10 | 0.15 | 0.08 | 1.922 | 1.076 | 104.71 | 20.8 |
| 9.7 | 1.84 | 2.14 | 2.07 | -0.31 | 0.15 | 0.08 | 4.20 | 4.46 | 4.07 | 0.02 | 0.22 | 0.01 | 1.832 | 1.158 | 113.85 | 21.8 |
| 9.8 | 1.99 | 1.97 | 2.38 | -0.29 | 0.07 | 0.05 | 3.92 | 4.10 | 4.03 | -0.16 | 0.35 | 0.06 | 1.824 | 1.101 | 109.40 | 20.6 |
| 9.9 | 1.81 | 2.02 | 2.24 | -0.25 | 0.03 | -0.07 | 3.90 | 4.18 | 4.48 | -0.05 | 0.25 | 0.30 | 1.827 | 1.145 | 114.92 | 21.4 |
| 10.0 | 2.01 | 1.99 | 2.02 | -0.37 | 0.11 | -0.20 | 3.84 | 4.14 | 4.26 | -0.01 | 0.42 | -0.02 | 1.810 | 1.127 | 114.23 | 21.0 |
| 10.1 | 1.80 | 1.85 | 1.88 | -0.32 | -0.13 | 0.04 | 4.05 | 4.23 | 4.21 | -0.10 | 0.45 | 0.06 | 1.788 | 1.164 | 119.19 | 21.6 |
| 10.2 | 1.61 | 1.66 | 2.07 | -0.52 | -0.17 | -0.09 | 3.86 | 4.31 | 3.87 | -0.19 | 0.32 | 0.22 | 1.756 | 1.142 | 118.09 | 21.2 |
| 10.3 | 1.60 | 1.67 | 2.39 | -0.31 | -0.17 | -0.05 | 3.74 | 4.11 | 4.21 | -0.30 | 0.32 | -0.02 | 1.778 | 1.130 | 117.98 | 21.0 |
| 10.4 | 1.60 | 1.65 | 2.04 | -0.17 | -0.19 | -0.12 | 3.76 | 4.16 | 4.67 | -0.39 | 0.36 | -0.01 | 1.777 | 1.181 | 124.47 | 21.9 |
| 10.5 | 1.68 | 1.50 | 1.85 | -0.15 | -0.25 | 0.03 | 3.67 | 4.08 | 4.46 | -0.17 | 0.30 | -0.08 | 1.743 | 1.167 | 124.21 | 21.5 |
| 10.6 | 1.56 | 1.61 | 1.81 | -0.15 | -0.47 | 0.04 | 3.88 | 3.95 | 4.67 | -0.16 | 0.29 | 0.06 | 1.753 | 1.189 | 127.69 | 22.0 |
| 10.7 | 1.56 | 1.63 | 1.50 | -0.13 | -0.36 | 0.08 | 3.78 | 4.17 | 4.54 | -0.19 | -0.05 | 0.06 | 1.733 | 1.201 | 130.28 | 22.2 |
| 10.8 | 1.40 | 1.47 | 1.10 | -0.38 | -0.39 | -0.17 | 3.95 | 4.38 | 4.59 | -0.11 | 0.04 | 0.19 | 1.707 | 1.261 | 138.04 | 23.6 |
| 10.9 | 1.29 | 1.12 | 1.15 | -0.18 | -0.30 | -0.12 | 3.93 | 4.31 | 4.49 | -0.29 | 0.03 | -0.03 | 1.673 | 1.269 | 140.15 | 23.6 |
| 11.0 | 1.29 | 1.06 | 0.97 | -0.29 | -0.48 | -0.05 | 4.14 | 4.19 | 4.47 | -0.17 | -0.22 | -0.05 | 1.660 | 1.285 | 143.25 | 24.1 |
| 11.1 | 0.93 | 0.99 | 0.96 | -0.18 | -0.29 | 0.03 | 3.77 | 4.24 | 4.21 | -0.27 | -0.02 | 0.04 | 1.604 | 1.270 | 142.93 | 23.6 |
| 11.2 | 1.12 | 0.97 | 0.91 | -0.20 | -0.28 | -0.15 | 3.92 | 3.96 | 4.26 | -0.28 | -0.14 | 0.21 | 1.608 | 1.258 | 142.81 | 23.3 |
| 11.3 | 0.80 | 0.92 | 0.62 | -0.26 | -0.34 | -0.23 | 4.10 | 4.11 | 4.23 | -0.27 | -0.09 | -0.04 | 1.581 | 1.312 | 150.24 | 24.8 |
| 11.4 | 0.49 | 0.59 | 0.67 | -0.26 | -0.36 | -0.18 | 3.88 | 4.12 | 4.01 | -0.38 | -0.17 | -0.08 | 1.521 | 1.316 | 152.11 | 25.1 |
| 11.5 | 0.37 | 0.48 | 0.48 | -0.24 | -0.18 | 0.08 | 3.52 | 4.10 | 3.94 | -0.57 | -0.24 | -0.24 | 1.471 | 1.310 | 152.73 | 24.9 |
| 11.6 | 0.25 | 0.32 | 0.52 | -0.08 | -0.18 | 0.11 | 3.47 | 3.93 | 3.74 | -0.50 | -0.25 | -0.03 | 1.431 | 1.297 | 152.49 | 24.6 |
| 11.7 | 0.35 | 0.36 | 0.78 | 0.01 | -0.10 | 0.08 | 3.33 | 4.09 | 4.02 | -0.59 | -0.31 | 0.09 | 1.473 | 1.293 | 153.34 | 24.3 |
| 11.8 | 0.40 | -0.02 | 0.38 | 0.09 | -0.09 | 0.19 | 3.27 | 3.83 | 4.10 | -0.56 | -0.29 | 0.02 | 1.413 | 1.320 | 157.92 | 25.2 |
| 11.9 | 0.08 | 0.05 | 0.27 | 0.01 | 0.09 | 0.11 | 3.21 | 3.37 | 3.59 | -0.45 | -0.25 | 0.07 | 1.328 | 1.277 | 153.98 | 24.6 |
| 12.0 | 0.02 | -0.07 | 0.33 | 0.30 | -0.01 | -0.04 | 3.04 | 3.61 | 3.82 | -0.53 | -0.06 | 0.17 | 1.339 | 1.303 | 158.48 | 25.1 |
| 12.1 | 0.30 | -0.29 | 0.23 | 0.18 | -0.12 | -0.07 | 2.93 | 3.39 | 3.86 | -0.33 | -0.21 | 0.14 | 1.318 | 1.287 | 157.88 | 24.9 |
| 12.2 | 0.17 | -0.24 | -0.09 | 0.25 | 0.05 | -0.01 | 2.82 | 3.07 | 3.60 | -0.33 | -0.25 | 0.10 | 1.247 | 1.268 | 156.76 | 24.9 |
| 12.3 | 0.27 | -0.13 | -0.10 | 0.25 | 0.13 | 0.02 | 2.73 | 2.98 | 3.39 | -0.21 | -0.27 | 0.08 | 1.234 | 1.229 | 153.26 | 24.0 |
| 12.4 | 0.31 | -0.21 | -0.13 | 0.11 | 0.17 | -0.09 | 2.79 | 2.97 | 3.35 | -0.14 | -0.14 | 0.19 | 1.229 | 1.235 | 155.20 | 24.2 |
| 12.5 | 0.29 | -0.26 | -0.10 | 0.15 | 0.07 | -0.10 | 2.83 | 2.75 | 3.34 | -0.32 | 0.03 | -0.02 | 1.214 | 1.224 | 155.08 | 24.1 |
| 12.6 | 0.20 | -0.22 | -0.18 | 0.25 | 0.02 | 0.00 | 2.78 | 2.62 | 3.27 | -0.28 | -0.10 | 0.09 | 1.188 | 1.216 | 155.34 | 24.1 |
| 12.7 | 0.17 | -0.14 | -0.29 | 0.18 | 0.08 | -0.07 | 2.61 | 2.46 | 3.11 | -0.20 | -0.08 | 0.08 | 1.150 | 1.186 | 152.61 | 23.6 |
| 12.8 | 0.31 | -0.11 | -0.23 | 0.25 | 0.03 | 0.02 | 2.73 | 2.52 | 2.93 | -0.25 | -0.06 | 0.05 | 1.165 | 1.169 | 151.62 | 23.0 |
| 12.9 | 0.10 | -0.04 | -0.32 | 0.20 | -0.06 | -0.12 | 2.70 | 2.39 | 2.72 | -0.22 | 0.00 | 0.20 | 1.123 | 1.160 | 151.71 | 23.2 |
| 13.0 | -0.14 | -0.03 | -0.27 | 0.35 | 0.07 | -0.10 | 2.58 | 2.42 | 2.65 | -0.23 | -0.12 | 0.10 | 1.097 | 1.164 | 153.30 | 23.6 |
| 13.1 | -0.08 | -0.15 | -0.12 | 0.31 | 0.05 | -0.19 | 2.55 | 2.45 | 2.59 | -0.15 | -0.04 | 0.03 | 1.099 | 1.150 | 152.73 | 23.3 |
| 13.2 | -0.15 | -0.02 | -0.01 | 0.27 | 0.04 | -0.20 | 2.35 | 2.25 | 2.70 | -0.11 | -0.07 | -0.08 | 1.089 | 1.116 | 149.32 | 22.5 |
| 13.3 | -0.34 | -0.05 | -0.36 | 0.25 | 0.10 | -0.04 | 2.21 | 2.22 | 2.58 | -0.11 | -0.08 | -0.05 | 1.025 | 1.140 | 153.73 | 24.1 |
| 13.4 | -0.24 | -0.17 | -0.29 | 0.25 | 0.13 | -0.02 | 1.93 | 2.26 | 2.36 | -0.12 | -0.06 | 0.04 | 0.991 | 1.102 | 149.61 | 23.4 |
| 13.5 | -0.10 | -0.15 | -0.16 | 0.34 | 0.09 | -0.06 | 1.86 | 2.10 | 2.30 | -0.06 | 0.04 | 0.07 | 0.989 | 1.056 | 144.44 | 22.1 |
| 13.6 | -0.04 | -0.18 | -0.29 | 0.27 | 0.09 | -0.05 | 1.88 | 2.07 | 2.23 | -0.01 | 0.08 | 0.04 | 0.974 | 1.058 | 145.83 | 22.4 |
| 13.7 | -0.11 | -0.23 | -0.14 | 0.26 | 0.04 | -0.15 | 1.69 | 1.99 | 2.04 | 0.02 | 0.09 | 0.02 | 0.936 | 1.019 | 141.52 | 21.9 |
| 13.8 | 0.07 | -0.21 | -0.03 | 0.22 | -0.05 | -0.12 | 1.67 | 1.87 | 2.23 | -0.01 | -0.02 | 0.01 | 0.967 | 0.996 | 139.30 | 20.6 |
| 13.9 | 0.19 | -0.06 | -0.02 | 0.26 | 0.04 | -0.12 | 1.74 | 1.81 | 2.33 | 0.00 | -0.07 | 0.00 | 0.999 | 0.980 | 138.10 | 19.5 |
| 14.0 | 0.08 | -0.15 | -0.08 | 0.27 | 0.07 | -0.13 | 1.63 | 1.73 | 2.17 | 0.00 | 0.05 | -0.07 | 0.947 | 0.972 | 137.88 | 20.3 |
| 14.1 | 0.13 | -0.11 | -0.23 | 0.24 | -0.03 | -0.08 | 1.58 | 1.68 | 2.29 | 0.04 | 0.08 | -0.08 | 0.944 | 0.980 | 140.10 | 20.5 |
| 14.2 | 0.18 | -0.04 | -0.38 | 0.22 | -0.04 | -0.08 | 1.61 | 1.56 | 2.17 | 0.08 | -0.03 | -0.05 | 0.922 | 0.964 | 138.80 | 20.4 |
| 14.3 | 0.13 | 0.03 | -0.35 | 0.23 | 0.02 | -0.06 | 1.48 | 1.50 | 1.83 | 0.15 | 0.01 | -0.04 | 0.878 | 0.913 | 132.35 | 19.9 |
| 14.4 | 0.23 | 0.08 | -0.31 | 0.12 | -0.03 | -0.07 | 1.45 | 1.43 | 1.83 | 0.11 | 0.03 | -0.08 | 0.886 | 0.886 | 129.32 | 18.5 |
| 14.5 | 0.25 | 0.17 | -0.13 | 0.14 | -0.01 | 0.01 | 1.34 | 1.39 | 1.73 | 0.08 | -0.03 | -0.07 | 0.891 | 0.835 | 122.64 | 16.7 |
| 14.6 | 0.36 | 0.23 | -0.23 | 0.15 | -0.01 | -0.03 | 1.33 | 1.49 | 1.79 | 0.14 | -0.06 | -0.03 | 0.912 | 0.844 | 124.84 | 16.6 |
| 14.7 | 0.46 | 0.14 | -0.27 | 0.06 | 0.03 | -0.02 | 1.33 | 1.44 | 1.66 | 0.12 | -0.02 | -0.05 | 0.892 | 0.828 | 123.35 | 16.5 |
| 14.8 | 0.49 | 0.24 | -0.14 | 0.03 | 0.04 | 0.02 | 1.38 | 1.38 | 1.60 | 0.11 | 0.04 | -0.04 | 0.912 | 0.796 | 119.47 | 15.2 |
| 14.9 | 0.52 | 0.26 | -0.18 | 0.00 | 0.02 | -0.01 | 1.39 | 1.43 | 1.60 | 0.02 | -0.04 | -0.01 | 0.919 | 0.801 | 120.90 | 15.3 |
| 15.0 | 0.53 | 0.22 | -0.18 | 0.03 | 0.05 | -0.02 | 1.45 | 1.39 | 1.46 | -0.02 | 0.02 | -0.06 | 0.905 | 0.792 | 120.35 | 15.5 |
| 15.1 | 0.44 | 0.24 | -0.13 | 0.12 | 0.01 | 0.06 | 1.48 | 1.35 | 1.36 | -0.03 | 0.02 | -0.01 | 0.892 | 0.782 | 119.68 | 15.4 |
| 15.2 | 0.46 | 0.30 | -0.07 | 0.11 | 0.04 | -0.01 | 1.41 | 1.28 | 1.23 | 0.02 | 0.04 | 0.04 | 0.882 | 0.740 | 113.99 | 14.4 |
| 15.3 | 0.44 | 0.26 | 0.02 | 0.07 | -0.02 | -0.05 | 1.40 | 1.25 | 1.18 | 0.00 | 0.06 | 0.01 | 0.878 | 0.727 | 112.81 | 13.8 |
| 15.4 | 0.42 | 0.31 | 0.15 | 0.11 | 0.00 | -0.03 | 1.34 | 1.18 | 1.21 | 0.04 | 0.00 | -0.04 | 0.886 | 0.702 | 109.60 | 12.7 |
| 15.5 | 0.48 | 0.38 | 0.21 | 0.10 | 0.03 | 0.01 | 1.26 | 1.16 | 1.17 | 0.04 | 0.02 | -0.03 | 0.896 | 0.667 | 104.86 | 11.5 |
| 16.0 | 0.57 | 0.60 | 0.36 | 0.02 | -0.07 | -0.02 | 1.18 | 1.04 | 1.13 | 0.02 | -0.02 | -0.01 | 0.932 | 0.599 | 97.21 | 9.0 |
| 16.5 | 0.72 | 0.71 | 0.40 | 0.01 | -0.02 | -0.03 | 1.22 | 1.09 | 1.12 | 0.06 | -0.01 | 0.01 | 0.976 | 0.585 | 97.91 | 8.3 |
| 17.0 | 0.72 | 0.81 | 0.57 | 0.05 | -0.04 | -0.01 | 1.15 | 1.15 | 1.06 | -0.01 | 0.04 | 0.01 | 1.005 | 0.557 | 96.02 | 7.3 |
| 17.5 | 0.82 | 0.93 | 0.73 | 0.13 | -0.04 | -0.06 | 1.21 | 1.18 | 1.14 | -0.03 | -0.13 | 0.04 | 1.065 | 0.552 | 97.86 | 6.9 |
| 18.0 | 0.70 | 0.91 | 0.77 | 0.14 | 0.05 | -0.01 | 1.11 | 1.18 | 1.09 | 0.05 | -0.05 | 0.01 | 1.043 | 0.541 | 98.76 | 6.7 |
| 18.5 | 0.88 | 0.97 | 0.88 | 0.12 | 0.00 | -0.06 | 0.98 | 1.16 | 1.15 | 0.06 | 0.00 | -0.03 | 1.080 | 0.508 | 95.26 | 5.8 |
| 19.0 | 1.08 | 1.00 | 0.85 | 0.14 | -0.02 | -0.05 | 0.97 | 1.25 | 1.28 | 0.12 | -0.03 | -0.05 | 1.118 | 0.522 | 100.43 | 6.1 |
| 19.5 | 1.34 | 1.07 | 0.82 | 0.12 | 0.05 | 0.04 | 1.05 | 1.31 | 1.18 | 0.21 | -0.04 | -0.09 | 1.156 | 0.511 | 100.92 | 5.9 |
| 20.0 | 1.40 | 1.01 | 1.05 | 0.06 | 0.05 | 0.07 | 1.42 | 1.41 | 1.20 | 0.20 | -0.08 | 0.00 | 1.209 | 0.555 | 112.49 | 6.8 |
| 20.5 | 1.31 | 1.15 | 0.97 | -0.03 | 0.04 | 0.02 | 1.65 | 1.53 | 1.60 | 0.29 | 0.03 | 0.02 | 1.246 | 0.640 | 132.98 | 8.7 |
| 21.0 | 0.97 | 1.14 | 0.64 | -0.34 | 0.10 | -0.03 | 1.91 | 1.94 | 1.61 | 0.05 | -0.03 | 0.04 | 1.215 | 0.750 | 159.62 | 11.6 |
| 21.5 | 0.87 | 0.62 | 0.54 | -0.16 | -0.01 | 0.03 | 1.96 | 2.00 | 1.56 | -0.08 | -0.01 | -0.11 | 1.148 | 0.800 | 174.39 | 12.7 |
| 22.0 | 0.49 | 0.24 | 0.43 | 0.02 | 0.01 | -0.03 | 1.89 | 1.56 | 1.55 | 0.01 | 0.09 | -0.05 | 1.024 | 0.813 | 181.32 | 14.0 |
| 22.5 | 0.37 | 0.30 | 0.34 | 0.07 | 0.01 | 0.06 | 1.52 | 1.39 | 1.40 | 0.12 | -0.01 | -0.04 | 0.953 | 0.754 | 171.94 | 13.1 |
| 23.0 | 0.56 | 0.60 | 0.40 | 0.00 | -0.07 | -0.01 | 1.52 | 1.43 | 1.37 | 0.15 | -0.03 | -0.01 | 1.011 | 0.711 | 165.69 | 11.2 |

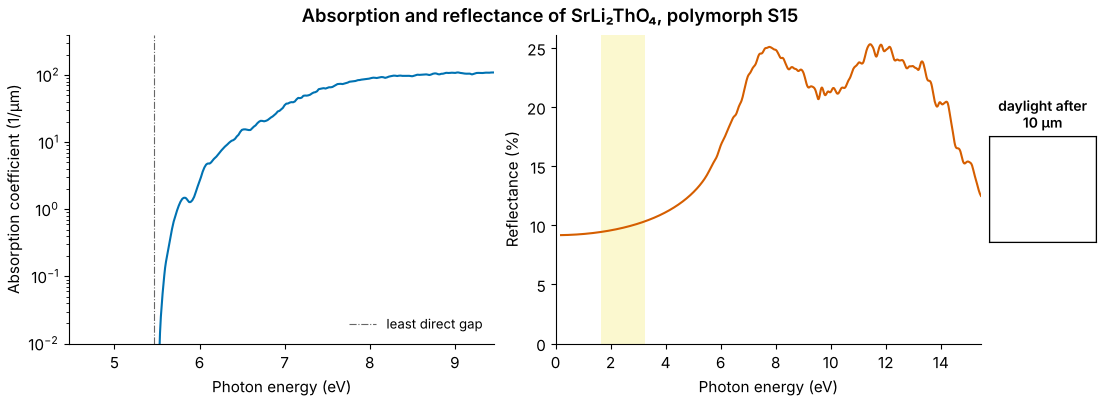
The absorption coefficient of the mean permittivity (left), and the reflectance face on as a mean over polarisations, smoothed by 0.05 eV (middle), moved up by 0.97 eV to HSE06's gap. Yellow marks the visible range. The square is the colour of daylight after 10 µm of the crystal, with no loss to reflection.

Daylight that has passed 10 µm of the crystal has the CIELAB coordinates L* 100, a* 0, b* 0, which is colourless. With no shift it has L* 100, a* 0, b* 0, which is colourless. Daylight and the eye are the CIE's standards, D65 and the observer of 1931.

These are the most prominent peaks of the mean ε₂ between bands below 15 eV, after smoothing by 0.1 eV. The shares are those of the transitions within 0.25 eV of each, by the shells on which they start and end.

| Energy (eV) | ε₂ | Largest shares |
| --- | --- | --- |
| 8.02 | 5.20 | O p → Th f 60% and O p → Th d 8% |

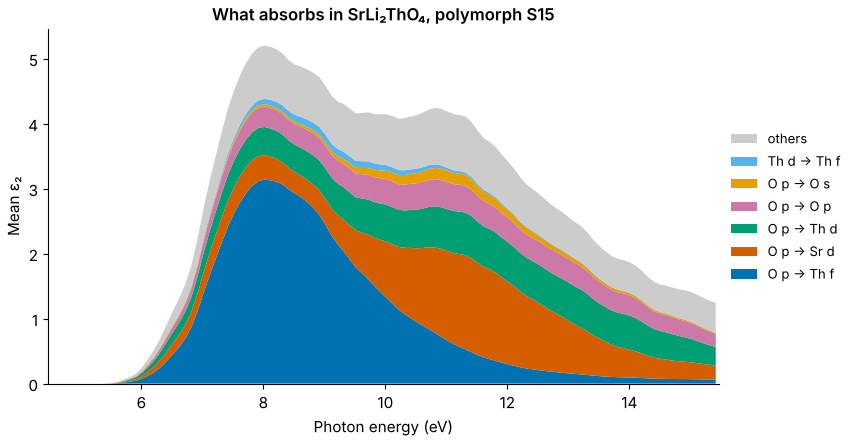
The mean ε₂, moved up by 0.97 eV to HSE06's gap, smoothed by 0.1 eV and split by the shells on which its transitions start and end. The shares are those at the coarser mesh's points, by the states' weights in the atoms' spheres.

#### Energy loss and films

A fast electron loses energy in proportion to −Im(1/ε), which peaks at a plasmon, where ε₁ passes through zero. A peak at which ε₁ stays far from zero comes from transitions between bands, and the main plasmon can lie above the range shown. Local fields, which are left out, move such peaks, and transitions above 30 eV count here only by their static part.

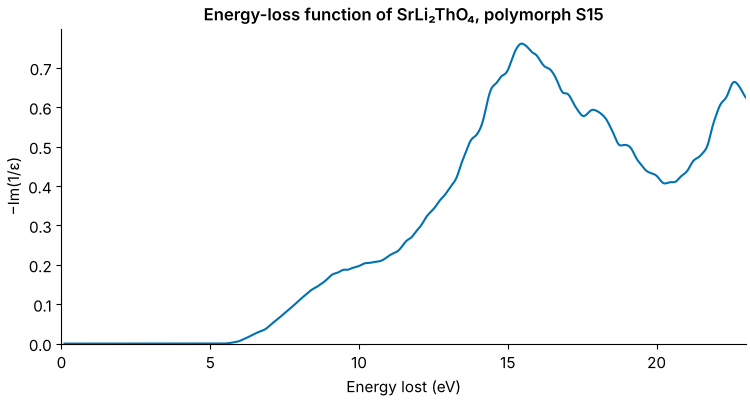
The loss function of the mean permittivity, as fast electrons would see it at small angles, moved up by 0.97 eV to HSE06's gap, smoothed by 0.1 eV.

| Peak (eV) | −Im(1/ε) | ε₁ there | ε₂ there |
| --- | --- | --- | --- |
| 15.46 | 0.76 | 0.30 | 1.21 |

A free-standing film of thickness d passes the share |(1 − r²) e^(iδ) / (1 − r² e^(2iδ))|² of the light, with r = (√ε − 1)/(√ε + 1) and δ = 2π √ε d/λ. The table gives it in %, for the mean permittivity.

| Wavelength (nm) | 50 nm | 200 nm | 1000 nm |
| --- | --- | --- | --- |
| 193 | 33.2 | 6.6 | 0.0 |
| 248 | 88.1 | 61.8 | 99.0 |
| 355 | 66.1 | 83.3 | 98.3 |
| 405 | 66.5 | 96.5 | 67.5 |
| 486 | 69.8 | 68.6 | 93.9 |
| 589 | 74.7 | 77.3 | 68.5 |
| 656 | 77.6 | 90.8 | 83.3 |
| 1064 | 88.9 | 77.6 | 69.0 |
| 1550 | 94.2 | 69.1 | 70.5 |
| 2500 | 97.6 | 77.5 | 69.2 |

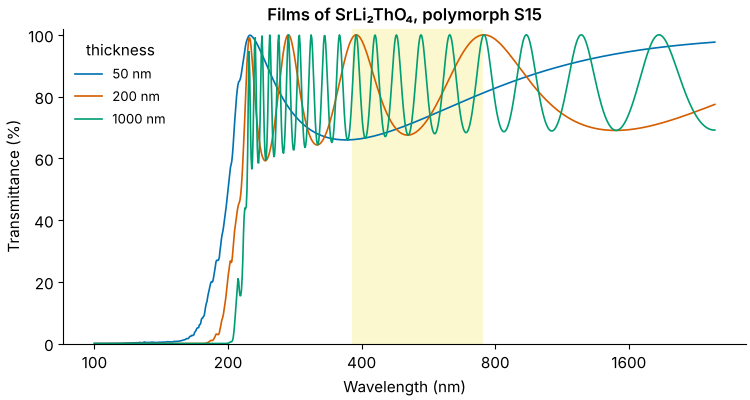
The transmittance of free-standing films of fine grains, with their interference fringes, moved up by 0.97 eV to HSE06's gap. Yellow marks the visible range.

#### Refractive index

Under the gap the principal indices are the roots of the tensor's eigenvalues, and the birefringence is the greatest less the least. The lattice's part, which lowers the index in the infrared, is left out.

| Wavelength (nm) | Least | Middle | Greatest | Mean | Birefringence |
| --- | --- | --- | --- | --- | --- |
| 248 | 2.102 | 2.115 | 2.121 | 2.113 | 0.019 |
| 355 | 1.956 | 1.963 | 1.970 | 1.963 | 0.014 |
| 405 | 1.931 | 1.938 | 1.945 | 1.938 | 0.014 |
| 486 | 1.907 | 1.916 | 1.922 | 1.915 | 0.015 |
| 589 | 1.891 | 1.901 | 1.906 | 1.899 | 0.015 |
| 656 | 1.885 | 1.894 | 1.900 | 1.893 | 0.015 |
| 1064 | 1.869 | 1.879 | 1.885 | 1.878 | 0.015 |
| 1550 | 1.864 | 1.875 | 1.880 | 1.873 | 0.015 |
| 2500 | 1.862 | 1.872 | 1.877 | 1.870 | 0.015 |
| 5000 | 1.861 | 1.871 | 1.876 | 1.869 | 0.015 |

The Abbe number is (n₅₈₉ − 1)/(n₄₈₆ − n₆₅₆) = 0.8994/0.02181 = 41. Infrared phonons and excitons, which are missing, would both lower it.

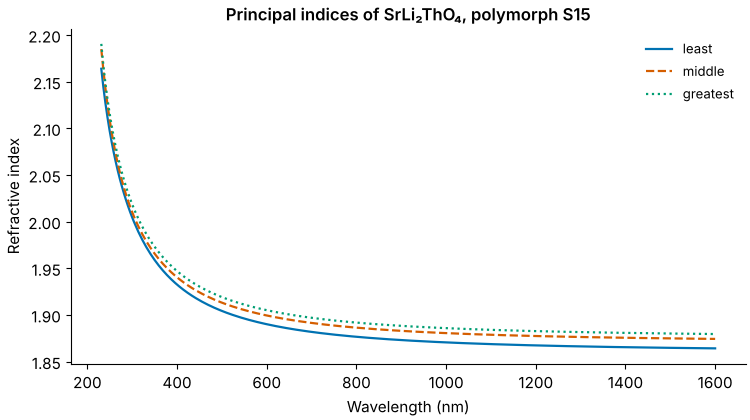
The three principal refractive indices where the crystal doesn't absorb by direct transitions, moved up by 0.97 eV to HSE06's gap. The lattice's part is left out.

Up to 4.10 eV the mean permittivity fits Sellmeier's form n² = 1.8097 + 1.6826 λ²/(λ² − 0.02221), with λ in µm, and misses by 1.7e-04 as a root mean square. From it come the group index, n − λ dn/dλ, and the dispersion of the group velocity, λ³/(2πc²) d²n/dλ². The lattice's part, which turns the dispersion negative in the infrared, is left out.

| Wavelength (nm) | Index | Group index | Dispersion (fs²/mm) |
| --- | --- | --- | --- |
| 355 | 1.963 | 2.185 | 524 |
| 405 | 1.938 | 2.095 | 400 |
| 486 | 1.915 | 2.016 | 291 |
| 589 | 1.899 | 1.964 | 219 |
| 656 | 1.893 | 1.944 | 189 |
| 1064 | 1.878 | 1.896 | 106 |
| 1550 | 1.873 | 1.881 | 70 |
| 2500 | 1.870 | 1.874 | 43 |

#### Excitons

The gap is indirect, so this is the exciton between the two band edges, and not the one that light makes directly. The band structure's run gave the edges' curvatures along x, y and z, as inverse masses in units of the free electron's: 1.176, 0.640, 0.000 for holes and 0.787, 0.924, 0.105 for electrons. Their means are 0.605 and 0.605, so the reduced mass is μ = 1/(0.605 + 0.605) = 0.826. With the electronic permittivity ε = 3.49, the hydrogen model binds an exciton by 13.606 eV × μ/ε² = 922 meV, at a radius of 0.529 Å × ε/μ = 2.2 Å. That radius is under 8 Å, the least at which the model is trusted here, so the number only says that the exciton is tightly bound.

#### Error bars

Each value was found again from the coarser mesh's spectrum, and with the gap raised by its own error bar. Its error bar is the root of the sum of the two changes' squares. That covers the sampling of the Brillouin zone alone. The last column has each value with r²SCAN+rVV10's own gap, and so shows how much it hangs on the functional. Neither covers excitons, local fields or the lattice's motion.

|  | Finer mesh | Coarser mesh | Gap raised by its error bar | ± | With no shift |
| --- | --- | --- | --- | --- | --- |
| Mean electronic permittivity after the shift | 3.492 | 3.491 | 3.492 | 0.001 | 3.743 |
| Least principal permittivity | 3.460 | 3.459 | 3.460 | 0.001 | 3.710 |
| Greatest principal permittivity | 3.518 | 3.516 | 3.517 | 0.001 | 3.771 |
| Mean index at 589 nm | 1.8994 | 1.8990 | 1.8992 | 0.0004 | 1.9776 |
| Birefringence at 589 nm without local fields | 0.0150 | 0.0149 | 0.0150 | 0.0001 | 0.0150 |
| Abbe number | 41.2 | 41.2 | 41.3 | 0.0 | 31.1 |
| Energy at which absorption first reaches 1 per µm (eV) | 5.741 | 5.747 | 5.743 | 0.007 | 4.800 |
| Absorption 0.5 eV above the least direct gap (1/µm) | 1.97 | 1.99 | 1.97 | 0.02 | 1.63 |
| Absorption 1 eV above the least direct gap (1/µm) | 13.37 | 13.43 | 13.42 | 0.08 | 11.07 |
| Reflectance at 589 nm (%) | 9.62 | 9.62 | 9.62 | 0.01 | 10.78 |

The error bar of HSE06's gaps is the 0.0024 eV between its two meshes, and covers the mesh alone.

#### Limits

The least gap is 0.09 eV under the least direct one, and absorption between the two, which needs a phonon, is left out.

The shift rests on HSE06. Another hybrid can give another gap, which the error bars don't cover.

The exciton's radius is too small for the hydrogen model, so its binding is only a rough size.

Local fields differ between the axes, so they can change the birefringence by far more than its error bar here. A self-consistent response to a field includes them, and this spectrum doesn't.



Further known sources of error: the limited number of empty bands.

## Carrier masses of SrLi2ThO4 (S15)

The bands are VASP's, in r²SCAN, with a Hubbard U where the polymorph has one.

The values are those of state S15, which stands for the polymorph.

### The bands

The cell, in Å, is the one relaxed in r²SCAN+rVV10, with 32 atoms. Tensors below are in its Cartesian frame, directions in square brackets are the nearest short multiples of its vectors, within 8°, and k-points are fractions of its reciprocal vectors.

```
    5.7270    -0.0243    -0.0126
    1.1439     5.6623     0.0128
    0.3547     1.9712    12.5904
```

The density was found in r²SCAN without spin–orbit coupling, in VASP, with plane waves to 500 eV on a 5×5×2 mesh. rVV10, which serves the forces, is left out.

VASP printed these iterations, with the energy, its change and the residuals:

```
       N       E                     dE             d eps       ncg     rms          rms(c)
DAV:   1    -0.599998930024E+03   -0.60000E+03   -0.13432E+01 10458   0.127E+01    0.253E+01
DAV:   2    -0.599309641512E+03    0.68929E+00   -0.39094E+00 11000   0.894E+00    0.117E+01
DAV:   3    -0.599305019020E+03    0.46225E-02   -0.31788E-01 10248   0.200E+00    0.373E+00
DAV:   4    -0.599306348465E+03   -0.13294E-02   -0.37177E-02 11496   0.834E-01    0.227E+00
DAV:   5    -0.599307421703E+03   -0.10732E-02   -0.75798E-03 12176   0.410E-01    0.456E-01
DAV:   6    -0.599307099048E+03    0.32266E-03   -0.18112E-03 10592   0.226E-01    0.103E-01
DAV:   7    -0.599307091821E+03    0.72265E-05   -0.58099E-04  9672   0.930E-02    0.432E-02
DAV:   8    -0.599307077525E+03    0.14296E-04   -0.36425E-05  5776   0.527E-02    0.250E-02
DAV:   9    -0.599307074473E+03    0.30517E-05   -0.12243E-04  6264   0.349E-02    0.230E-02
DAV:  10    -0.599307068977E+03    0.54958E-05   -0.17414E-05  5184   0.367E-02
   1 F= -.59930707E+03 E0= -.59930707E+03  d E =-.493144E-35
```

Transport needs the bands' slopes within a few kT of each edge, which a uniform mesh smooths over where a valley is narrow. So the levels were found on an 8×8×4 mesh, and its spacing was then halved, up to three times, wherever a band bends sharply near an edge. That gave 262 distinct k-points, 132 of them on the uniform mesh. 21 valence and 7 conduction bands come within 1.2 eV of the edges, and BoltzTraP2 fitted each by a Fourier series that reaches 93 Å in real space. The density, the levels and the fit took 2650 s on 16 CPUs (AMD EPYC).

These are the levels in eV that VASP returned at the 160 k-points that come nearest to either edge, with the nearest first. V1 is the highest valence level and C1 the lowest conduction level.

| k | V3 | V2 | V1 | C1 | C2 | C3 |
| --- | --- | --- | --- | --- | --- | --- |
| (0, 0.5, 0) | 3.2571 | 3.4057 | 3.4864 | 8.0221 | 8.6862 | 8.7638 |
| (0, 0, 0) | 3.3000 | 3.5050 | 3.5797 | 8.2786 | 8.6295 | 8.7642 |
| (0, 0, 0.125) | 3.3010 | 3.5054 | 3.5795 | 8.2939 | 8.6059 | 8.7849 |
| (0, 0, 0.25) | 3.3029 | 3.5063 | 3.5792 | 8.3358 | 8.5605 | 8.8099 |
| (0, 0, 0.375) | 3.3043 | 3.5072 | 3.5790 | 8.3935 | 8.5100 | 8.8131 |
| (0, 0, 0.5) | 3.3048 | 3.5076 | 3.5789 | 8.4530 | 8.4555 | 8.8111 |
| (0, 0.5, 0.125) | 3.2560 | 3.4044 | 3.4858 | 8.0237 | 8.6405 | 8.8139 |
| (0, 0.5, 0.25) | 3.2522 | 3.4015 | 3.4841 | 8.0277 | 8.5824 | 8.8836 |
| (0.062, 0.062, 0.125) | 3.2896 | 3.4977 | 3.5719 | 8.2994 | 8.5949 | 8.7994 |
| (0.062, 0.062, 0.25) | 3.2915 | 3.4987 | 3.5717 | 8.3257 | 8.5715 | 8.8201 |
| (0.062, 0.062, 0) | 3.2899 | 3.4971 | 3.5716 | 8.2981 | 8.6001 | 8.7798 |
| (0.062, 0.062, 0.375) | 3.2934 | 3.4993 | 3.5711 | 8.3688 | 8.5397 | 8.8134 |
| (0, 0.062, 0.375) | 3.3060 | 3.4921 | 3.5709 | 8.3739 | 8.5201 | 8.8082 |
| (0.062, 0.062, −0.125) | 3.2926 | 3.4970 | 3.5709 | 8.3247 | 8.5729 | 8.7882 |
| (0, 0.062, 0.25) | 3.3036 | 3.4912 | 3.5708 | 8.3242 | 8.5571 | 8.8086 |
| (0.062, 0.062, 0.5) | 3.2947 | 3.4993 | 3.5705 | 8.4193 | 8.4956 | 8.8040 |
| (0.062, 0.062, −0.25) | 3.2949 | 3.4976 | 3.5703 | 8.3745 | 8.5259 | 8.8014 |
| (0.062, 0.062, −0.375) | 3.2955 | 3.4986 | 3.5702 | 8.4350 | 8.4746 | 8.8028 |
| (0, 0.5, 0.375) | 3.2460 | 3.3986 | 3.4824 | 8.0318 | 8.5421 | 8.9375 |
| (0, 0.062, 0.5) | 3.3077 | 3.4933 | 3.5700 | 8.4291 | 8.4776 | 8.8051 |
| (0, 0.062, 0.125) | 3.3016 | 3.4912 | 3.5696 | 8.2925 | 8.5916 | 8.7871 |
| (0.062, 0.125, 0.375) | 3.2906 | 3.4854 | 3.5689 | 8.3255 | 8.5408 | 8.8038 |
| (0.062, 0.125, 0.25) | 3.2868 | 3.4847 | 3.5688 | 8.2952 | 8.5506 | 8.8175 |
| (0.062, 0.5, 0.125) | 3.2565 | 3.4085 | 3.4859 | 8.0332 | 8.6265 | 8.8401 |
| (0, 0.062, −0.375) | 3.3079 | 3.4940 | 3.5684 | 8.4168 | 8.4920 | 8.8060 |
| (0, 0.5, 0.5) | 3.2425 | 3.3974 | 3.4816 | 8.0336 | 8.5278 | 8.9588 |
| (0, 0.062, 0) | 3.3016 | 3.4920 | 3.5680 | 8.2877 | 8.6126 | 8.7627 |
| (0.062, 0.125, 0.5) | 3.2943 | 3.4863 | 3.5678 | 8.3670 | 8.5160 | 8.7880 |
| (0, 0.438, 0.125) | 3.2602 | 3.4071 | 3.4742 | 8.0341 | 8.6213 | 8.8367 |
| (0.062, 0.125, 0.125) | 3.2847 | 3.4847 | 3.5677 | 8.2841 | 8.5539 | 8.8014 |
| (0.062, 0.5, 0) | 3.2567 | 3.4066 | 3.4861 | 8.0345 | 8.6836 | 8.7631 |
| (0, 0.062, −0.25) | 3.3064 | 3.4939 | 3.5671 | 8.3593 | 8.5457 | 8.7996 |
| (0, 0.062, −0.125) | 3.3037 | 3.4931 | 3.5669 | 8.3119 | 8.5929 | 8.7747 |
| (0, 0.438, 0.25) | 3.2559 | 3.4038 | 3.4737 | 8.0353 | 8.5760 | 8.8997 |
| (0.062, 0.125, −0.375) | 3.2964 | 3.4868 | 3.5663 | 8.4059 | 8.4779 | 8.7825 |
| (0.062, 0.5, 0.25) | 3.2519 | 3.4065 | 3.4845 | 8.0357 | 8.5739 | 8.9131 |
| (0.062, 0.125, 0) | 3.2867 | 3.4853 | 3.5661 | 8.2972 | 8.5483 | 8.7783 |
| (0.062, 0.125, −0.25) | 3.2956 | 3.4867 | 3.5652 | 8.3861 | 8.4865 | 8.7793 |
| (0.062, 0.125, −0.125) | 3.2916 | 3.4860 | 3.5651 | 8.3345 | 8.5242 | 8.7733 |
| (0, 0.438, 0) | 3.2628 | 3.4082 | 3.4734 | 8.0379 | 8.6714 | 8.7674 |
| (0.062, 0.438, 0.25) | 3.2775 | 3.4156 | 3.4747 | 8.0381 | 8.5567 | 8.9045 |
| (0.062, 0.5, −0.125) | 3.2520 | 3.4015 | 3.4850 | 8.0388 | 8.6566 | 8.7799 |
| (0.062, 0.438, 0.125) | 3.2810 | 3.4172 | 3.4755 | 8.0390 | 8.5932 | 8.8432 |
| (0.062, 0.5, 0.375) | 3.2457 | 3.4017 | 3.4826 | 8.0407 | 8.5387 | 8.9578 |
| (0, 0.438, 0.375) | 3.2507 | 3.4004 | 3.4720 | 8.0409 | 8.5465 | 8.9314 |
| (0.062, 0.5, −0.25) | 3.2420 | 3.3965 | 3.4832 | 8.0438 | 8.5913 | 8.8492 |
| (0.062, 0.438, 0.375) | 3.2704 | 3.4123 | 3.4726 | 8.0439 | 8.5351 | 8.9153 |
| (0, 0.438, −0.125) | 3.2621 | 3.4064 | 3.4716 | 8.0445 | 8.6605 | 8.7661 |
| (0.062, 0.5, 0.5) | 3.2383 | 3.3969 | 3.4815 | 8.0454 | 8.5279 | 8.9563 |
| (0.062, 0.438, 0) | 3.2791 | 3.4161 | 3.4744 | 8.0459 | 8.6407 | 8.7639 |
| (0.062, 0, −0.375) | 3.3028 | 3.4831 | 3.5556 | 8.4271 | 8.5040 | 8.8093 |
| (0.062, 0, −0.25) | 3.3024 | 3.4823 | 3.5556 | 8.3685 | 8.5518 | 8.8099 |
| (0.062, 0.5, −0.375) | 3.2314 | 3.3946 | 3.4818 | 8.0467 | 8.5457 | 8.9126 |
| (0.062, 0, 0.5) | 3.3023 | 3.4842 | 3.5549 | 8.4550 | 8.4884 | 8.8088 |
| (0.062, 0, −0.125) | 3.3006 | 3.4824 | 3.5548 | 8.3258 | 8.5985 | 8.7948 |
| (0, 0.438, 0.5) | 3.2469 | 3.3990 | 3.4702 | 8.0479 | 8.5392 | 8.9168 |
| (0.062, 0, 0.375) | 3.3016 | 3.4852 | 3.5536 | 8.4039 | 8.5424 | 8.8147 |
| (0.062, 0, 0) | 3.2986 | 3.4834 | 3.5535 | 8.3088 | 8.6314 | 8.7754 |
| (0.062, 0, 0.25) | 3.3003 | 3.4853 | 3.5527 | 8.3555 | 8.5878 | 8.8150 |
| (0.062, 0, 0.125) | 3.2987 | 3.4845 | 3.5526 | 8.3203 | 8.6237 | 8.7902 |
| (0, 0.438, −0.25) | 3.2570 | 3.4030 | 3.4700 | 8.0504 | 8.6016 | 8.8244 |
| (0, 0.438, −0.375) | 3.2494 | 3.4001 | 3.4694 | 8.0518 | 8.5578 | 8.8787 |
| (0.125, 0.125, 0.25) | 3.2638 | 3.4773 | 3.5498 | 8.3243 | 8.5558 | 8.8627 |
| (0.125, 0.125, 0) | 3.2678 | 3.4745 | 3.5493 | 8.3407 | 8.5347 | 8.8137 |
| (0.062, 0.188, 0.375) | 3.2971 | 3.4507 | 3.5490 | 8.2655 | 8.5519 | 8.7886 |
| (0.062, 0.188, 0.5) | 3.3038 | 3.4517 | 3.5490 | 8.2971 | 8.5491 | 8.7607 |
| (0.062, −0.438, −0.125) | 3.2495 | 3.3932 | 3.4765 | 8.0538 | 8.6504 | 8.8269 |
| (0.125, 0.125, 0.5) | 3.2703 | 3.4767 | 3.5479 | 8.3806 | 8.5409 | 8.7932 |
| (0.062, 0.188, −0.375) | 3.3086 | 3.4535 | 3.5479 | 8.3323 | 8.5216 | 8.7462 |
| (0.062, 0.188, 0.25) | 3.2921 | 3.4513 | 3.5477 | 8.2486 | 8.5399 | 8.8117 |
| (0.062, −0.438, 0) | 3.2550 | 3.3974 | 3.4764 | 8.0545 | 8.7024 | 8.7707 |
| (0.125, 0.125, −0.25) | 3.2751 | 3.4738 | 3.5473 | 8.4304 | 8.4804 | 8.7799 |
| (0.062, 0.438, −0.125) | 3.2722 | 3.4128 | 3.4723 | 8.0550 | 8.6658 | 8.7153 |
| (0.062, 0.188, −0.25) | 3.3091 | 3.4551 | 3.5462 | 8.3475 | 8.4906 | 8.7449 |
| (0.062, 0.188, 0.125) | 3.2925 | 3.4529 | 3.5459 | 8.2528 | 8.5244 | 8.8011 |
| (0.062, −0.438, −0.25) | 3.2425 | 3.3883 | 3.4756 | 8.0567 | 8.5938 | 8.8954 |
| (0.062, 0.188, −0.125) | 3.3051 | 3.4555 | 3.5449 | 8.3203 | 8.4915 | 8.7531 |
| (0, 0.125, 0.375) | 3.3122 | 3.4540 | 3.5448 | 8.3421 | 8.5363 | 8.7913 |
| (0.062, 0.188, 0) | 3.2983 | 3.4546 | 3.5447 | 8.2793 | 8.5081 | 8.7735 |
| (0, 0.125, 0.5) | 3.3163 | 3.4553 | 3.5446 | 8.3833 | 8.5153 | 8.7853 |
| (0.062, −0.438, 0.125) | 3.2580 | 3.3984 | 3.4753 | 8.0583 | 8.6603 | 8.8182 |
| (0, 0.125, 0.25) | 3.3082 | 3.4537 | 3.5431 | 8.3091 | 8.5502 | 8.7974 |
| (0, 0.125, −0.375) | 3.3181 | 3.4570 | 3.5430 | 8.4110 | 8.4946 | 8.7839 |
| (0, 0.125, −0.25) | 3.3168 | 3.4579 | 3.5406 | 8.3838 | 8.5170 | 8.7761 |
| (0, 0.125, 0.125) | 3.3066 | 3.4548 | 3.5406 | 8.2943 | 8.5636 | 8.7833 |
| (0.062, −0.438, −0.375) | 3.2378 | 3.3856 | 3.4743 | 8.0617 | 8.5561 | 8.9471 |
| (0, 0.125, −0.125) | 3.3130 | 3.4577 | 3.5389 | 8.3370 | 8.5539 | 8.7596 |
| (0, 0.125, 0) | 3.3087 | 3.4564 | 3.5388 | 8.3037 | 8.5708 | 8.7598 |
| (0.062, −0.438, 0.25) | 3.2567 | 3.3959 | 3.4740 | 8.0632 | 8.6014 | 8.8891 |
| (0.125, 0.438, 0.25) | 3.3123 | 3.4151 | 3.4784 | 8.0645 | 8.5417 | 8.9151 |
| (0.062, −0.438, 0.5) | 3.2414 | 3.3867 | 3.4732 | 8.0658 | 8.5441 | 8.9644 |
| (0.125, 0.5, 0.125) | 3.2781 | 3.4128 | 3.4826 | 8.0661 | 8.6184 | 8.8501 |
| (0.062, −0.438, 0.375) | 3.2501 | 3.3910 | 3.4732 | 8.0663 | 8.5600 | 8.9420 |
| (0.125, 0.5, 0.25) | 3.2800 | 3.4092 | 3.4815 | 8.0667 | 8.5695 | 8.9256 |
| (0.125, 0.438, 0.125) | 3.3160 | 3.4163 | 3.4794 | 8.0674 | 8.5741 | 8.8484 |
| (0.062, 0.375, 0.25) | 3.3118 | 3.4109 | 3.4669 | 8.0683 | 8.5486 | 8.8674 |
| (0.125, 0.25, 0.5) | 3.2931 | 3.4328 | 3.5324 | 8.2319 | 8.5545 | 8.7709 |
| (0.125, 0.5, 0) | 3.2715 | 3.4105 | 3.4822 | 8.0705 | 8.6786 | 8.7608 |
| (0.125, 0.25, 0.25) | 3.2855 | 3.4334 | 3.5309 | 8.2007 | 8.5161 | 8.8702 |
| (0, 0.375, 0.25) | 3.2647 | 3.4099 | 3.4447 | 8.0710 | 8.5806 | 8.8654 |
| (0.125, 0.25, −0.25) | 3.3018 | 3.4346 | 3.5305 | 8.2801 | 8.5323 | 8.7059 |
| (0.125, 0.5, 0.375) | 3.2760 | 3.4021 | 3.4795 | 8.0722 | 8.5374 | 8.9707 |
| (0.125, 0.25, 0) | 3.2954 | 3.4351 | 3.5292 | 8.2428 | 8.4909 | 8.7879 |
| (0.062, 0.375, 0.125) | 3.3182 | 3.4093 | 3.4684 | 8.0732 | 8.5630 | 8.8323 |
| (0, 0.375, 0.125) | 3.2713 | 3.4127 | 3.4446 | 8.0735 | 8.6040 | 8.8326 |
| (0.125, 0.438, 0) | 3.3121 | 3.4152 | 3.4788 | 8.0771 | 8.6199 | 8.7623 |
| (0, 0.375, 0.375) | 3.2596 | 3.4076 | 3.4432 | 8.0774 | 8.5686 | 8.8524 |
| (0.125, 0.5, −0.125) | 3.2664 | 3.4033 | 3.4807 | 8.0775 | 8.6680 | 8.7527 |
| (0.125, 0.5, 0.5) | 3.2697 | 3.3951 | 3.4780 | 8.0796 | 8.5282 | 8.9411 |
| (0.062, −0.062, 0.5) | 3.3143 | 3.4432 | 3.5217 | 8.4664 | 8.4991 | 8.8027 |
| (0.062, −0.062, −0.375) | 3.3136 | 3.4426 | 3.5217 | 8.4237 | 8.5221 | 8.8045 |
| (0.062, −0.062, 0.375) | 3.3139 | 3.4437 | 3.5198 | 8.4380 | 8.5391 | 8.8054 |
| (0.062, −0.062, −0.25) | 3.3119 | 3.4424 | 3.5198 | 8.3751 | 8.5562 | 8.8079 |
| (0.125, 0.5, −0.25) | 3.2634 | 3.3955 | 3.4789 | 8.0833 | 8.5958 | 8.8241 |
| (0, 0.375, 0) | 3.2749 | 3.4141 | 3.4426 | 8.0834 | 8.6368 | 8.7705 |
| (0.062, −0.062, 0.25) | 3.3123 | 3.4438 | 3.5170 | 8.3931 | 8.5870 | 8.7996 |
| (0.062, −0.062, −0.125) | 3.3098 | 3.4427 | 3.5168 | 8.3429 | 8.5943 | 8.7951 |
| (0.062, −0.062, 0.125) | 3.3100 | 3.4435 | 3.5147 | 8.3548 | 8.6255 | 8.7739 |
| (0.062, −0.062, 0) | 3.3087 | 3.4430 | 3.5146 | 8.3358 | 8.6281 | 8.7691 |
| (0.125, 0.438, −0.125) | 3.3025 | 3.4118 | 3.4769 | 8.0884 | 8.6746 | 8.6786 |
| (0, 0.375, 0.5) | 3.2562 | 3.4069 | 3.4408 | 8.0893 | 8.5709 | 8.8256 |
| (0.125, 0.375, 0.25) | 3.3410 | 3.4011 | 3.4851 | 8.0898 | 8.5238 | 8.8916 |
| (0, 0.188, 0.5) | 3.3303 | 3.4038 | 3.5087 | 8.3139 | 8.5678 | 8.7500 |
| (0, 0.188, −0.375) | 3.3343 | 3.4061 | 3.5082 | 8.3443 | 8.5466 | 8.7455 |
| (0, 0.188, 0.375) | 3.3243 | 3.4033 | 3.5076 | 8.2841 | 8.5701 | 8.7639 |
| (0.125, −0.438, 0) | 3.2498 | 3.3947 | 3.4738 | 8.0949 | 8.7251 | 8.7683 |
| (0.125, −0.438, 0.125) | 3.2563 | 3.3973 | 3.4735 | 8.0953 | 8.6647 | 8.8461 |
| (0, 0.188, −0.25) | 3.3343 | 3.4091 | 3.5065 | 8.3538 | 8.5262 | 8.7439 |
| (0, 0.188, 0.25) | 3.3199 | 3.4050 | 3.5055 | 8.2671 | 8.5607 | 8.7810 |
| (0, 0.188, −0.125) | 3.3305 | 3.4106 | 3.5045 | 8.3284 | 8.5294 | 8.7450 |
| (0, 0.188, 0.125) | 3.3204 | 3.4078 | 3.5038 | 8.2694 | 8.5507 | 8.7794 |
| (0.062, −0.375, −0.25) | 3.2605 | 3.3842 | 3.4458 | 8.0981 | 8.6102 | 8.8875 |
| (0.125, −0.438, 0.25) | 3.2579 | 3.3937 | 3.4726 | 8.0984 | 8.6064 | 8.9245 |
| (0, 0.188, 0) | 3.3249 | 3.4101 | 3.5033 | 8.2924 | 8.5413 | 8.7585 |
| (0, 0.375, −0.25) | 3.2664 | 3.4112 | 3.4381 | 8.1023 | 8.6317 | 8.7421 |
| (0.125, −0.438, 0.375) | 3.2539 | 3.3861 | 3.4714 | 8.1026 | 8.5660 | 8.9743 |
| (0.062, −0.375, −0.375) | 3.2583 | 3.3798 | 3.4454 | 8.1041 | 8.5858 | 8.8908 |
| (0.125, 0.375, 0.5) | 3.3272 | 3.3984 | 3.4840 | 8.1107 | 8.5349 | 8.8156 |
| (0.125, 0, 0.5) | 3.3033 | 3.4214 | 3.4909 | 8.4823 | 8.5556 | 8.8054 |
| (0.125, 0, −0.25) | 3.3068 | 3.4224 | 3.4900 | 8.4500 | 8.5611 | 8.8114 |
| (0.125, 0.375, 0) | 3.3558 | 3.3915 | 3.4863 | 8.1126 | 8.5642 | 8.7673 |
| (0.125, 0, 0.25) | 3.2997 | 3.4230 | 3.4868 | 8.4159 | 8.6282 | 8.8311 |
| (0.125, 0, 0) | 3.3012 | 3.4241 | 3.4853 | 8.3907 | 8.6380 | 8.8072 |
| (0.125, 0.375, −0.25) | 3.3393 | 3.3916 | 3.4852 | 8.1347 | 8.6110 | 8.6794 |
| (0.188, 0.5, 0.25) | 3.3030 | 3.4130 | 3.4693 | 8.1175 | 8.5721 | 8.9033 |
| (0.188, 0.5, 0.125) | 3.3002 | 3.4197 | 3.4703 | 8.1191 | 8.6190 | 8.8376 |
| (0.25, 0.25, 0.25) | 3.2428 | 3.4161 | 3.4780 | 8.3050 | 8.5062 | 8.9158 |
| (0.25, 0.25, 0.5) | 3.2506 | 3.4192 | 3.4780 | 8.3290 | 8.5251 | 8.8457 |
| (0.062, −0.125, 0.5) | 3.3269 | 3.3871 | 3.4770 | 8.4259 | 8.5477 | 8.7833 |
| (0.062, −0.125, 0.375) | 3.3275 | 3.3876 | 3.4760 | 8.4401 | 8.5503 | 8.7832 |
| (0.25, 0.25, 0) | 3.2511 | 3.4046 | 3.4759 | 8.3405 | 8.5271 | 8.8098 |
| (0.25, 0.25, −0.25) | 3.2597 | 3.4072 | 3.4757 | 8.3639 | 8.5760 | 8.7225 |
| (0.062, −0.125, −0.375) | 3.3243 | 3.3866 | 3.4756 | 8.3960 | 8.5522 | 8.7869 |
| (0.188, 0.5, 0) | 3.2927 | 3.4193 | 3.4697 | 8.1269 | 8.6773 | 8.7515 |
| (0.062, −0.125, 0.25) | 3.3259 | 3.3877 | 3.4733 | 8.4219 | 8.5724 | 8.7751 |
| (0.062, −0.125, −0.25) | 3.3212 | 3.3864 | 3.4726 | 8.3688 | 8.5609 | 8.7948 |
| (0, 0.312, 0.25) | 3.3001 | 3.3937 | 3.4401 | 8.1294 | 8.5878 | 8.8070 |
| (0, 0.25, −0.25) | 3.3528 | 3.3600 | 3.4708 | 8.2696 | 8.5836 | 8.7078 |
| (0.062, −0.125, 0.125) | 3.3226 | 3.3872 | 3.4703 | 8.3883 | 8.5981 | 8.7582 |
| (0, 0.25, 0.5) | 3.3366 | 3.3634 | 3.4699 | 8.2323 | 8.6213 | 8.7125 |

BoltzTraP2 returned 3.5797 eV for the valence band's top and 8.0222 eV for the conduction band's bottom. Their difference is a gap of 4.442 eV, against 4.406 eV in the run that relaxed the cell, which had rVV10 and other settings. A semilocal gap is too narrow, and a hybrid functional widens it by mixing in exact exchange. In separate runs in our DFT code, the dielectric-dependent hybrid of r²SCAN made this state's gap 2.216 eV wider than r²SCAN did, so for transport the two sides were moved that much further apart. That matters only for carriers that heat excites across it, and leaves the masses as they are.

A series can swing between its points, so 40 further k-points beside the edges were calculated and kept out of the fit:

| k | V1 calculated | V1 fitted | C1 calculated | C1 fitted |
| --- | --- | --- | --- | --- |
| (0.009, −0.004, 0.011) | 3.5788 | 3.5788 | 8.2796 | 8.2796 |
| (0.006, 0.02, −0.028) | 3.5790 | 3.5791 | 8.2808 | 8.2807 |
| (−0.024, 0.012, 0.071) | 3.5734 | 3.5735 | 8.2893 | 8.2889 |
| (−0.044, 0.051, −0.057) | 3.5413 | 3.5414 | 8.3165 | 8.3161 |
| (0.009, −0.004, 0.261) | 3.5780 | 3.5780 | 8.3411 | 8.3407 |
| (0.006, 0.02, 0.222) | 3.5793 | 3.5794 | 8.3196 | 8.3206 |
| (−0.024, 0.012, 0.321) | 3.5740 | 3.5740 | 8.3719 | 8.3701 |
| (−0.044, 0.051, 0.193) | 3.5452 | 3.5453 | 8.3355 | 8.3354 |
| (0.009, −0.004, −0.489) | 3.5782 | 3.5782 | 8.4505 | 8.4523 |
| (0.006, 0.02, 0.472) | 3.5786 | 3.5787 | 8.4324 | 8.4414 |
| (−0.024, 0.012, −0.429) | 3.5726 | 3.5726 | 8.4232 | 8.4305 |
| (−0.044, 0.051, 0.443) | 3.5470 | 3.5470 | 8.4373 | 8.4411 |
| (0.009, 0.496, 0.011) | 3.4863 | 3.4864 | 8.0223 | 8.0223 |
| (0.006, −0.48, −0.028) | 3.4852 | 3.4855 | 8.0237 | 8.0237 |
| (−0.024, −0.488, 0.071) | 3.4852 | 3.4853 | 8.0260 | 8.0260 |
| (−0.044, −0.449, −0.057) | 3.4775 | 3.4775 | 8.0336 | 8.0337 |
| (0.009, 0.496, 0.261) | 3.4841 | 3.4841 | 8.0273 | 8.0273 |
| (0.006, −0.48, 0.222) | 3.4829 | 3.4832 | 8.0303 | 8.0304 |
| (−0.024, −0.488, 0.321) | 3.4818 | 3.4820 | 8.0348 | 8.0348 |
| (−0.044, −0.449, 0.193) | 3.4739 | 3.4743 | 8.0476 | 8.0477 |
| (0.009, 0.496, −0.489) | 3.4816 | 3.4816 | 8.0339 | 8.0339 |
| (0.006, −0.48, 0.472) | 3.4806 | 3.4807 | 8.0356 | 8.0356 |
| (−0.024, −0.488, −0.429) | 3.4815 | 3.4815 | 8.0335 | 8.0335 |
| (−0.044, −0.449, 0.443) | 3.4726 | 3.4735 | 8.0484 | 8.0484 |
| (0.134, 0.121, 0.011) | 3.5434 | 3.5436 | 8.3492 | 8.3503 |
| (0.131, 0.145, −0.028) | 3.5469 | 3.5475 | 8.3474 | 8.3474 |
| (0.101, 0.137, 0.071) | 3.5603 | 3.5603 | 8.3016 | 8.3001 |
| (0.081, 0.176, −0.057) | 3.5527 | 3.5526 | 8.3080 | 8.3074 |
| (0.134, 0.121, 0.261) | 3.5435 | 3.5436 | 8.3354 | 8.3353 |
| (0.131, 0.145, 0.222) | 3.5484 | 3.5486 | 8.3108 | 8.3114 |
| (0.101, 0.137, 0.321) | 3.5612 | 3.5612 | 8.3106 | 8.3102 |
| (0.081, 0.176, 0.193) | 3.5552 | 3.5552 | 8.2592 | 8.2589 |
| (0.134, 0.496, 0.011) | 3.4811 | 3.4812 | 8.0763 | 8.0763 |
| (0.131, −0.48, −0.028) | 3.4804 | 3.4804 | 8.0812 | 8.0812 |
| (0.101, −0.488, 0.071) | 3.4846 | 3.4844 | 8.0544 | 8.0543 |
| (0.081, −0.449, −0.057) | 3.4799 | 3.4802 | 8.0579 | 8.0579 |
| (0.134, 0.496, 0.261) | 3.4803 | 3.4804 | 8.0721 | 8.0721 |
| (0.131, −0.48, 0.222) | 3.4800 | 3.4800 | 8.0773 | 8.0773 |
| (0.101, −0.488, 0.321) | 3.4821 | 3.4820 | 8.0585 | 8.0585 |
| (0.081, −0.449, 0.193) | 3.4785 | 3.4787 | 8.0618 | 8.0618 |

Over all the bands, weighted by how near each level is to its edge, the root mean square miss is 0.6 meV. The series doesn't overshoot the calculated edges.

### Valleys and band edges

A valley is a minimum of a band's distance from the gap. Minima with a barrier of under 15 meV between them count as one valley, which is placed at a point of symmetry if it holds one, and its depth is that of its lowest point. These lie within 0.3 eV of their edge. Copies are those that symmetry makes, less any that are joined in that way, and more copies or bands hold more carriers at the same energy.

| Carriers | k | Depth (eV) | Copies | Bands |
| --- | --- | --- | --- | --- |
| holes | (0, 0, 0) | 0.000 | 1 | 1 |
| holes | (0, 0, 0.5) | 0.072 | 1 | 1 |
| holes | (0.25, 0.5, 0.028) | 0.150 | 2 | 1 |
| holes | (−0.236, −0.389, 0) | 0.208 | 2 | 1 |
| holes | (0.5, 0, 0) | 0.258 | 1 | 1 |
| holes | (0.236, 0.458, 0.139) | 0.291 | 2 | 1 |
| electrons | (0, 0.5, 0) | 0.000 | 1 | 1 |

The highest valence band is 0.26 eV wide among the calculated points, and the lowest conduction band 0.63 eV.

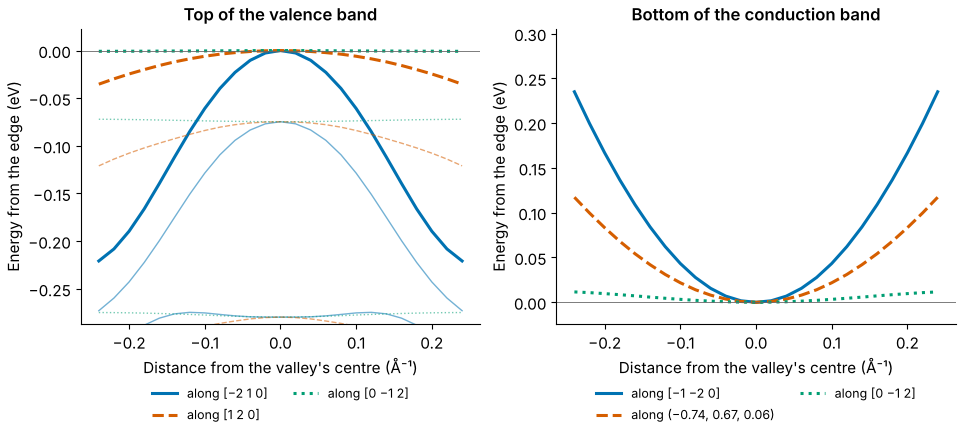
The interpolated bands of SrLi2ThO4 (S15) near each edge, in r²SCAN, along the three principal axes of that side's conductivity. Thick lines are the band at the edge, and thin ones any of the next three that come into view. The two panels have their own scales.

The band at the holes' edge, in eV from that edge, through k = (0, 0, 0):

| Distance (Å⁻¹) | Along [−2 1 0] | Along [1 2 0] | Along [0 −1 2] |
| --- | --- | --- | --- |
| −0.24 | −0.2208 | −0.0353 | −0.0008 |
| −0.22 | −0.2082 | −0.0297 | −0.0008 |
| −0.20 | −0.1896 | −0.0246 | −0.0007 |
| −0.18 | −0.1662 | −0.0200 | −0.0007 |
| −0.16 | −0.1395 | −0.0157 | −0.0006 |
| −0.14 | −0.1119 | −0.0119 | −0.0005 |
| −0.12 | −0.0851 | −0.0087 | −0.0005 |
| −0.10 | −0.0608 | −0.0060 | −0.0004 |
| −0.08 | −0.0398 | −0.0038 | −0.0003 |
| −0.06 | −0.0229 | −0.0022 | −0.0002 |
| −0.04 | −0.0103 | −0.0010 | −0.0001 |
| −0.02 | −0.0026 | −0.0003 | 0.0000 |
| 0.00 | 0.0000 | 0.0000 | 0.0000 |
| 0.02 | −0.0026 | −0.0003 | 0.0000 |
| 0.04 | −0.0103 | −0.0010 | −0.0001 |
| 0.06 | −0.0229 | −0.0022 | −0.0002 |
| 0.08 | −0.0398 | −0.0038 | −0.0003 |
| 0.10 | −0.0608 | −0.0060 | −0.0004 |
| 0.12 | −0.0851 | −0.0087 | −0.0005 |
| 0.14 | −0.1119 | −0.0119 | −0.0005 |
| 0.16 | −0.1395 | −0.0157 | −0.0006 |
| 0.18 | −0.1662 | −0.0200 | −0.0007 |
| 0.20 | −0.1896 | −0.0246 | −0.0007 |
| 0.22 | −0.2082 | −0.0297 | −0.0008 |
| 0.24 | −0.2208 | −0.0353 | −0.0008 |

Its rise is its mean move away from the gap at ±0.04 Å⁻¹, and a parabola has m/mₑ = 3.81 eV Å² × k² over that rise. These masses are the fitted series' at this one point, and the next section's average over all the warm carriers.

| Along | Rise (meV) | Mass (mₑ) |
| --- | --- | --- |
| [−2 1 0] | 10.30 | 0.59 |
| [1 2 0] | 1.00 | 6.1 |
| [0 −1 2] | 0.10 | flat |

The band at the electrons' edge, in eV from that edge, through k = (0, 0.5, 0):

| Distance (Å⁻¹) | Along [−1 −2 0] | Along (−0.74, 0.67, 0.06) | Along [0 −1 2] |
| --- | --- | --- | --- |
| −0.24 | 0.2350 | 0.1172 | 0.0115 |
| −0.22 | 0.1996 | 0.0996 | 0.0107 |
| −0.20 | 0.1668 | 0.0832 | 0.0096 |
| −0.18 | 0.1366 | 0.0680 | 0.0084 |
| −0.16 | 0.1090 | 0.0542 | 0.0071 |
| −0.14 | 0.0841 | 0.0419 | 0.0057 |
| −0.12 | 0.0621 | 0.0310 | 0.0044 |
| −0.10 | 0.0432 | 0.0217 | 0.0032 |
| −0.08 | 0.0276 | 0.0139 | 0.0021 |
| −0.06 | 0.0155 | 0.0079 | 0.0012 |
| −0.04 | 0.0068 | 0.0035 | 0.0005 |
| −0.02 | 0.0016 | 0.0008 | 0.0001 |
| 0.00 | −0.0001 | −0.0001 | −0.0001 |
| 0.02 | 0.0016 | 0.0008 | 0.0001 |
| 0.04 | 0.0068 | 0.0035 | 0.0005 |
| 0.06 | 0.0155 | 0.0079 | 0.0012 |
| 0.08 | 0.0276 | 0.0139 | 0.0021 |
| 0.10 | 0.0432 | 0.0217 | 0.0032 |
| 0.12 | 0.0621 | 0.0310 | 0.0044 |
| 0.14 | 0.0841 | 0.0419 | 0.0057 |
| 0.16 | 0.1090 | 0.0542 | 0.0071 |
| 0.18 | 0.1366 | 0.0680 | 0.0084 |
| 0.20 | 0.1668 | 0.0832 | 0.0096 |
| 0.22 | 0.1996 | 0.0996 | 0.0107 |
| 0.24 | 0.2350 | 0.1172 | 0.0115 |

Its rises and masses are found in the same way. A rise that is smaller than the fit's miss gives only a rough mass.

| Along | Rise (meV) | Mass (mₑ) |
| --- | --- | --- |
| [−1 −2 0] | 6.90 | 0.88 |
| (−0.74, 0.67, 0.06) | 3.60 | 1.7 |
| [0 −1 2] | 0.60 | 10 |

### Effective masses

The mass that counts for conduction averages over every valley and band that the carriers occupy. With one time τ between collisions, σ = ne²τ/m, so the calculated σ/τ and n give the tensor 1/m without any knowledge of τ.

For holes at 300 K, BoltzTraP2 returned these densities and conductivities, with σ/τ in 10¹⁶ S/(m s):

| Fermi level into the band (eV) | Holes per cm³ | xx | xy | xz | yy | yz | zz |
| --- | --- | --- | --- | --- | --- | --- | --- |
| −0.250 | 1.35×10¹⁶ | 0.0323 | −0.0174 | −0.0001 | 0.0166 | 0.0000 | 0.0001 |
| −0.230 | 2.94×10¹⁶ | 0.0701 | −0.0376 | −0.0002 | 0.0359 | 0.0001 | 0.0002 |
| −0.210 | 6.37×10¹⁶ | 0.1519 | −0.0816 | −0.0004 | 0.0779 | 0.0002 | 0.0003 |
| −0.190 | 1.38×10¹⁷ | 0.3293 | −0.1768 | −0.0009 | 0.1689 | 0.0004 | 0.0007 |
| −0.170 | 2.99×10¹⁷ | 0.7135 | −0.3830 | −0.0019 | 0.3660 | 0.0009 | 0.0016 |
| −0.150 | 6.48×10¹⁷ | 1.5453 | −0.8296 | −0.0041 | 0.7927 | 0.0020 | 0.0035 |
| −0.130 | 1.40×10¹⁸ | 3.3437 | −1.7949 | −0.0089 | 1.7153 | 0.0044 | 0.0075 |
| −0.110 | 3.03×10¹⁸ | 7.2205 | −3.8754 | −0.0192 | 3.7043 | 0.0096 | 0.0163 |
| −0.090 | 6.53×10¹⁸ | 15.5241 | −8.3298 | −0.0414 | 7.9656 | 0.0207 | 0.0351 |
| −0.070 | 1.39×10¹⁹ | 33.0726 | −17.7350 | −0.0885 | 16.9758 | 0.0443 | 0.0750 |
| −0.050 | 2.93×10¹⁹ | 69.1593 | −37.0393 | −0.1865 | 35.5244 | 0.0942 | 0.1576 |
| −0.030 | 5.99×10¹⁹ | 139.5990 | −74.5739 | −0.3821 | 71.8167 | 0.1955 | 0.3220 |

Between those rows, the 1.0×10¹⁷ holes per cm³ of a net doping of 10¹⁷ have this σ/τ, in the same unit:

```
    0.2385    -0.1280    -0.0006
   -0.1280     0.1223     0.0003
   -0.0006     0.0003     0.0005
```

Dividing by ne²/mₑ = 0.2818, also in that unit, gives 1/m in 1/mₑ:

```
    0.846    -0.454    -0.002
   -0.454     0.434     0.001
   -0.002     0.001     0.002
```

Its principal masses are 0.88 along [2 −1 0], 7.1 along [1 2 0] and over 30 along [0 −1 2]. The conductivity mass of grains side by side is their harmonic mean, 2.34 mₑ. The Fermi level lies 0.198 eV from the edge, inside the gap, where one parabolic band of free electrons would hold 1.17×10¹⁶ per cm³. The density-of-states mass is therefore (1.00×10¹⁷/1.17×10¹⁶)^(2/3) = 4.18 mₑ.

With four different tenths of the k-points left out of the fit, though never the two at the edges, the conductivity mass is 2.334, 2.338, 2.340 and 2.332. Its largest change, 0.0075 mₑ, is taken as the error from the sampling.

For electrons at 300 K, BoltzTraP2 returned these densities and conductivities, with σ/τ in 10¹⁶ S/(m s):

| Fermi level into the band (eV) | Electrons per cm³ | xx | xy | xz | yy | yz | zz |
| --- | --- | --- | --- | --- | --- | --- | --- |
| −0.230 | 1.38×10¹⁶ | 0.0284 | 0.0114 | −0.0003 | 0.0306 | 0.0012 | 0.0017 |
| −0.210 | 2.98×10¹⁶ | 0.0615 | 0.0248 | −0.0007 | 0.0663 | 0.0025 | 0.0036 |
| −0.190 | 6.46×10¹⁶ | 0.1334 | 0.0537 | −0.0014 | 0.1436 | 0.0055 | 0.0079 |
| −0.170 | 1.40×10¹⁷ | 0.2891 | 0.1164 | −0.0031 | 0.3113 | 0.0119 | 0.0171 |
| −0.150 | 3.03×10¹⁷ | 0.6263 | 0.2521 | −0.0067 | 0.6742 | 0.0257 | 0.0371 |
| −0.130 | 6.56×10¹⁷ | 1.3556 | 0.5455 | −0.0146 | 1.4593 | 0.0557 | 0.0802 |
| −0.110 | 1.42×10¹⁸ | 2.9289 | 1.1787 | −0.0314 | 3.1527 | 0.1200 | 0.1732 |
| −0.090 | 3.05×10¹⁸ | 6.3041 | 2.5374 | −0.0673 | 6.7851 | 0.2572 | 0.3723 |
| −0.070 | 6.52×10¹⁸ | 13.4614 | 5.4193 | −0.1421 | 14.4850 | 0.5441 | 0.7928 |
| −0.050 | 1.37×10¹⁹ | 28.2805 | 11.3901 | −0.2917 | 30.4160 | 1.1213 | 1.6557 |
| −0.030 | 2.80×10¹⁹ | 57.5749 | 23.2077 | −0.5678 | 61.8650 | 2.2000 | 3.3343 |
| −0.010 | 5.41×10¹⁹ | 110.9820 | 44.7982 | −1.0109 | 119.0610 | 3.9760 | 6.3151 |
| +0.010 | 9.67×10¹⁹ | 197.3240 | 79.8083 | −1.5890 | 211.1810 | 6.4189 | 10.9768 |

Between those rows, the 1.0×10¹⁷ electrons per cm³ of a net doping of 10¹⁷ have this σ/τ, in the same unit:

```
    0.2065     0.0831    -0.0022
    0.0831     0.2223     0.0085
   -0.0022     0.0085     0.0122
```

Dividing by ne²/mₑ = 0.2818, also in that unit, gives 1/m in 1/mₑ:

```
    0.733     0.295    -0.008
    0.295     0.789     0.030
   -0.008     0.030     0.043
```

Its principal masses are 0.95 along [1 2 0], 2.1 along (0.74, −0.67, −0.06) and 24 along [0 −1 2]. The conductivity mass of grains side by side is their harmonic mean, 1.92 mₑ. The Fermi level lies 0.179 eV from the edge, inside the gap, where one parabolic band of free electrons would hold 2.50×10¹⁶ per cm³. The density-of-states mass is therefore (1.00×10¹⁷/2.50×10¹⁶)^(2/3) = 2.52 mₑ.

With four different tenths of the k-points left out of the fit, though never the two at the edges, the conductivity mass is 1.916, 1.916, 1.918 and 1.916. Its largest change, 0.0015 mₑ, is taken as the error from the sampling. BoltzTraP2's four fits and sums, for both carriers, took 26 s on 4 CPUs (Intel Xeon).

Hotter carriers reach further from the edge, where a band is no longer a parabola and other valleys begin:

| Carriers | T (K) | Lightest | Middle | Heaviest | Conductivity mass | Density-of-states mass |
| --- | --- | --- | --- | --- | --- | --- |
| holes | 300 | 0.878 | 7.08 | over 30 | 2.34 | 4.18 |
| holes | 600 | 1.50 | 8.54 | over 30 | 3.81 | 4.61 |
| holes | 900 | 2.46 | 11.3 | over 30 | 5.97 | 5.17 |
| electrons | 300 | 0.946 | 2.14 | 24.1 | 1.92 | 2.52 |
| electrons | 600 | 1.02 | 2.32 | 24.2 | 2.06 | 2.17 |
| electrons | 900 | 1.13 | 2.51 | 20.9 | 2.26 | 2.01 |

### The undoped crystal

A band holds carriers as N = 2(m kT/2πħ²)^(3/2) levels at its edge would, with m the density-of-states mass above. Heat then excites nᵢ = √(N_c N_v) exp(−E_g/2kT) of each kind. The gap is 4.442 + 2.216 = 6.658 eV, with the correction from the dielectric-dependent hybrid of r²SCAN, and is kept at its value for atoms at rest. Hybrids differ in how much exact exchange they mix in, and so in the gap. In the calculation of this polymorph's optics, HSE06 widens it by 5.373 − 4.407 = 0.966 eV. That would multiply nᵢ at 300 K by exp((2.216 − 0.966) eV/2kT), which is about 3.2×10¹⁰, and shows how uncertain nᵢ is.

| T (K) | N_c (per cm³) | N_v (per cm³) | E_g/2kT | nᵢ (per cm³) | Fermi level above the valence top (eV) |
| --- | --- | --- | --- | --- | --- |
| 300 | 1.01×10²⁰ | 2.15×10²⁰ | 128.78 | 1.73×10⁻³⁶ | 3.339 |
| 600 | 2.28×10²⁰ | 7.03×10²⁰ | 64.39 | 4.34×10⁻⁸ | 3.358 |
| 900 | 3.72×10²⁰ | 1.53×10²¹ | 42.93 | 172 | 3.384 |

### The Hall effect

With one kind of carrier alone, a Hall measurement gives n/r in place of the carriers' density n. With one time between collisions, the factor r is 1 for a single parabolic band, and departs from it where bands are warped or where light and heavy carriers conduct together. The sums were taken on a mesh of 99×99×45. For each carrier, S is the sum of v²(−∂f/∂E) along an axis, in 1/mₑ, and A is that of the slopes times the band's curvature in the plane of two axes, in 1/mₑ². For a field along axis 3, r₃ = A₁₂/(S₁S₂), and likewise for the others. None is given where the carriers would have to move along an axis with a mass over 3, since they would hop. A time that changes with energy would raise r. The fit and these sums took 33 s on 16 CPUs (AMD EPYC).

For electrons, axes 1, 2 and 3 lie along [−1 −2 0], (−0.74, 0.67, 0.06) and [0 −1 2].

| T (K) | Per cm³ | S₁ | S₂ | S₃ | A₂₃ | A₁₃ | A₁₂ | r₃ |
| --- | --- | --- | --- | --- | --- | --- | --- | --- |
| 300 | 10¹⁷ | 1.058 | 0.4664 | 0.04150 | 0.006864 | 0.03705 | 0.4934 | 1.00 |
| 300 | 10¹⁹ | 1.056 | 0.4653 | 0.04120 | 0.006635 | 0.03658 | 0.4917 | 1.00 |
| 300 | 10²⁰ | 1.043 | 0.4563 | 0.03916 | 0.004987 | 0.03305 | 0.4760 | 1.00 |
| 600 | 10¹⁷ | 0.9833 | 0.4317 | 0.04163 | 0.005966 | 0.02636 | 0.4195 | 0.99 |
| 600 | 10¹⁹ | 0.9819 | 0.4310 | 0.04164 | 0.005950 | 0.02615 | 0.4181 | 0.99 |
| 600 | 10²⁰ | 0.9683 | 0.4249 | 0.04184 | 0.005919 | 0.02434 | 0.4048 | 0.98 |
| 900 | 10¹⁷ | 0.8818 | 0.3992 | 0.04847 | 0.01064 | 0.01733 | 0.3384 | 0.96 |
| 900 | 10¹⁹ | 0.8802 | 0.3987 | 0.04857 | 0.01071 | 0.01717 | 0.3370 | 0.96 |
| 900 | 10²⁰ | 0.8648 | 0.3935 | 0.04953 | 0.01134 | 0.01571 | 0.3243 | 0.95 |

### Limits

A mass's error bar is its largest change when a tenth of the k-points is left out of the fit. That covers the sampling alone, and not the functional or the model. Along [1 2 0] and [0 −1 2] the holes' mass is over 3, so their motion that way would be by hopping, and band transport's values along it aren't to be believed. Along [0 −1 2] the electrons' mass is over 3, so their motion that way would be by hopping, and band transport's values along it aren't to be believed. Spin–orbit coupling is left out of S15, though heavy elements make up much of a band edge in the run that relaxed the cell, so that side's mass is uncertain. No Boltzmann mobility is given. It would need the static permittivity and the elastic constants of this cell from DFT. Whether the crystal can be doped is a question for its defects.
